# Simulated properties of LiSn2Pd2Cl9, polymorph S3

The nominal charges in LiSn2Pd2Cl9 are Li +1, Sn +2, Pd +2 and Cl -1. A structure search gave the polymorphs and their orderings their names. “The learned potential” is the interatomic potential of that search. Our DFT code, like VASP, is a plane-wave DFT code. These logs supplement a report on the compound, whose other calculations supply the inputs that aren't derived here.

S3, an ordered state, as relaxed in r²SCAN+rVV10 with no U, in fractional coordinates:
P1; a 6.402, b 6.510, c 18.490, α 86.8, β 89.3, γ 75.4
Li 0.652 0.296 0.363
Li 0.268 0.190 0.891
Sn 0.572 0.815 0.441
Sn 0.858 0.217 0.180
Sn 0.794 0.927 0.945
Sn 0.274 0.269 0.669
Pd 0.936 0.868 0.072
Pd 0.934 0.374 0.059
Pd 0.471 0.832 0.572
Pd 0.504 0.330 0.564
Cl 0.347 0.178 0.412
Cl 0.959 0.364 0.284
Cl 0.056 0.850 0.202
Cl 0.436 0.675 0.342
Cl 0.679 0.676 0.092
Cl 0.509 0.210 0.219
Cl 0.777 0.409 0.476
Cl 0.188 0.057 0.036
Cl 0.882 0.900 0.390
Cl 0.560 0.281 0.961
Cl 0.398 0.356 0.782
Cl 0.307 0.894 0.697
Cl 0.512 0.820 0.889
Cl 0.236 0.638 0.537
Cl 0.904 0.421 0.681
Cl 0.022 0.519 0.940
Cl 0.739 0.003 0.596
Cl 0.979 0.032 0.844
Li has 5 or 6 Cl at 2.42–2.86 Å (uncounted ones from 2.96); Sn has 3 or 4 Cl at 2.34–2.69 Å; Pd has 3 Cl at 2.31–2.53 Å; Sn–Pd contacts of 2.50–2.51 Å.
By those neighbours, no two Li share an anion; no two Sn share an anion; the Pd polyhedra share corners with one another and form chains. All the bonds between cations and anions together form a three-dimensional network.

A calculation below may use another cell or other axes, or relax the structure again.

## Magnetism of LiSn2Pd2Cl9, polymorph S3

These runs look for the magnetic ground state. They fix a Hubbard U, try several fillings of the open shells, and go on to compare spin orders where there are any to compare.

Starting structure, polymorph S3, as r²SCAN+rVV10 relaxed it
atoms  volume (Å³ an atom)
28     26.584

Our DFT code, linear response in r²SCAN+U, polymorph S3, in a first state, with U in = Pd 4.0 eV, cell repeated 2×1×1
Crystal: 56 atoms, lattice volume = 1488.725 Å³
Pd (atom 20 and its equivalents): n₀ = 9.2758, χ₀ = -0.1847 eV⁻¹, χ = -0.0938 eV⁻¹, U = 5.238 eV
Pd (atom 21 and its equivalents): n₀ = 9.2066, χ₀ = -0.1756 eV⁻¹, χ = -0.0941 eV⁻¹, U = 4.929 eV
Pd (atom 22 and its equivalents): n₀ = 9.2798, χ₀ = -0.1809 eV⁻¹, χ = -0.0924 eV⁻¹, U = 5.297 eV
Pd (atom 23 and its equivalents): n₀ = 9.1969, χ₀ = -0.1755 eV⁻¹, χ = -0.0938 eV⁻¹, U = 4.957 eV

U by element, polymorph S3. The U used comes from the state before the last search, as the mean over that element's sites, and the last column is how far it moves when recalculated in that search's lowest state
element  U used (eV)  from             change (eV)
Pd       5.11         linear response  no usable value

Occupation-matrix control in r²SCAN+U, polymorph S3, Pd with 8 electrons: 12 of 12 starts converged, and the lowest 11 end within 1 meV an ion of each other
above lowest (eV an ion)  gap (eV)  moments (μB)
0.0000                    1.76      Pd |m| 0.00 to 0.00

Our DFT code, U-ramping in r²SCAN+U, polymorph S3 (some columns)
ramp step   1: up U = 0.0000 eV  F+E_penalty+E_count = -72041.03553484 eV  (n_scf = 20, accepted)
ramp step   2: up U = 0.2500 eV  F+E_penalty+E_count = -72040.73897311 eV  (n_scf = 10, accepted)
ramp step   3: up U = 0.5000 eV  F+E_penalty+E_count = -72040.44439367 eV  (n_scf = 10, accepted)
ramp step   4: up U = 1.0000 eV  F+E_penalty+E_count = -72039.86095573 eV  (n_scf = 11, accepted)
ramp step   5: up U = 1.5000 eV  F+E_penalty+E_count = -72039.28481142 eV  (n_scf = 11, accepted)
ramp step   6: up U = 2.2500 eV  F+E_penalty+E_count = -72038.43352794 eV  (n_scf = 11, accepted)
ramp step   7: up U = 3.0000 eV  F+E_penalty+E_count = -72037.59695276 eV  (n_scf = 11, accepted)
ramp step   8: up U = 3.7500 eV  F+E_penalty+E_count = -72036.77440026 eV  (n_scf = 11, accepted)
ramp step   9: up U = 4.5000 eV  F+E_penalty+E_count = -72035.96540503 eV  (n_scf = 11, accepted)
ramp step  10: up U = 5.1100 eV  F+E_penalty+E_count = -72035.31722847 eV  (n_scf = 10, accepted)

The routes to the ground state at that U, polymorph S3. Each is named for its start, which the run is free to leave. The fillings tried have the nominal charge's count of electrons, or one within an electron of it. Where none of them beat the state that the search began with, an element's lowest filling is that state's
route                          E (eV)        gap (eV)  moments (μB)
lowest of all                  -72035.31723  1.764     Pd +0.00,+0.00,+0.00,+0.00
each element's lowest filling  -72035.31723  1.764     Pd +0.00,+0.00,+0.00,+0.00
Our code's search              -72035.31723  1.764     Pd +0.00,+0.00,+0.00,+0.00
U-ramping                      -72035.31723  1.764     Pd -0.00,+0.00,-0.00,-0.00

### Limits

An order is the lowest only among the collinear ones that were tried, and on the one state of the open shells that they started from. Any temperature is for classical spins with fitted couplings. For an open f shell that isn't half filled, those leave out the shell's large anisotropy, and the temperature is no prediction.

## Charges and bonding of LiSn2Pd2Cl9 in polymorph S3

It is one ordered structure, in space group P1.

Bader's analysis divides space at the surfaces across which the electron density has no gradient, so that each nucleus has a basin. The basins were found in the density of all electrons, rebuilt from the projector-augmented waves, with the weights of Yu and Trinkle in critic2. The smooth valence density was then added up in them, since a grid can't resolve the cusps at the nuclei.

The cell has 28 atoms, and these vectors in Å, which fix the axes x, y and z and all fractional coordinates: a₁ = (6.4018, -0.0193, -0.0166); a₂ = (1.6634, 6.2935, -0.0330); a₃ = (0.2772, 1.1007, 18.4550). The density is that of r²SCAN+rVV10 in VASP at 600 eV, on a 3×3×1 mesh of k-points, and is tabulated on a grid of 108×120×320 points.

```
       N       E                     dE             d eps       ncg     rms          rms(c)
DAV:   1    -0.325442814903E+03   -0.32544E+03   -0.19065E+01  2888   0.321E+01    0.852E+00
DAV:   2    -0.324273029255E+03    0.11698E+01   -0.82921E+00  3000   0.219E+01    0.636E+00
DAV:   3    -0.323814838412E+03    0.45819E+00   -0.12907E+00  3120   0.790E+00    0.386E+00
DAV:   4    -0.323689318986E+03    0.12552E+00   -0.66057E-01  3064   0.400E+00    0.204E+00
DAV:   5    -0.323677296896E+03    0.12022E-01   -0.18955E-01  3080   0.242E+00    0.870E-01
DAV:   6    -0.323673739753E+03    0.35571E-02   -0.55188E-02  3088   0.140E+00    0.502E-01
DAV:   7    -0.323672517221E+03    0.12225E-02   -0.13266E-02  3072   0.744E-01    0.344E-01
DAV:   8    -0.323671632092E+03    0.88513E-03   -0.32658E-03  2992   0.468E-01    0.107E-01
DAV:   9    -0.323671434162E+03    0.19793E-03   -0.11265E-03  3040   0.271E-01    0.898E-02
DAV:  10    -0.323671459676E+03   -0.25514E-04   -0.51280E-04  2728   0.132E-01    0.447E-02
DAV:  11    -0.323671467918E+03   -0.82418E-05   -0.63074E-05  1672   0.709E-02
   1 F= -.32367147E+03 E0= -.32367147E+03  d E =-.475789E-71
```

This is critic2's table, with the atoms in order of atomic number. Volumes are in bohr³, each of 0.14818 Å³. The last column has the valence electrons in each basin, and the columns cp, ncp and mult, which label the sites, aren't used. Nor are Pop and Lap, the sums of the whole density and its Laplacian, which the cusps spoil.

```
* Integrated atomic properties
# Integrable properties 1 to 4
# Id   cp   ncp   Name  Z   mult     Volume            Pop             Lap          electrons
  1    1    1      Li   3   --   2.51358344E+01  2.08801635E+00  7.60973581E-03  2.08826852E+00
  2    2    2      Li   3   --   2.48882172E+01  2.08976132E+00  1.50349982E-01  2.08837318E+00
  3    3    3      Cl   17  --   2.11685140E+02  1.74622635E+01  8.85567316E-02  7.64694206E+00
  4    4    4      Cl   17  --   2.21756241E+02  1.73046159E+01  6.21525752E-02  7.57985588E+00
  5    5    5      Cl   17  --   2.21096829E+02  1.76868249E+01  1.98924377E-01  7.49941225E+00
  6    6    6      Cl   17  --   2.28048049E+02  1.77992382E+01 -3.22047178E-02  7.59411053E+00
  7    7    7      Cl   17  --   2.07600700E+02  1.71578711E+01 -5.00192705E-03  7.39922383E+00
  8    8    8      Cl   17  --   2.59755637E+02  1.87956151E+01 -1.22691617E-01  7.57329306E+00
  9    9    9      Cl   17  --   2.01556474E+02  1.77853403E+01 -2.52012804E-02  7.60533284E+00
  10   10   10     Cl   17  --   1.79931273E+02  1.72541254E+01  6.94948843E-01  7.42717313E+00
  11   11   11     Cl   17  --   2.20763003E+02  1.80636753E+01  1.99954955E-01  7.58925311E+00
  12   12   12     Cl   17  --   2.09161358E+02  1.73277701E+01 -7.72858491E-03  7.62936802E+00
  13   13   13     Cl   17  --   2.40395344E+02  1.79909547E+01 -5.79877699E-02  7.60499581E+00
  14   14   14     Cl   17  --   2.21019080E+02  1.77788961E+01 -4.24495714E-01  7.52469534E+00
  15   15   15     Cl   17  --   2.30891332E+02  1.72356303E+01  3.70594193E-02  7.58197340E+00
  16   16   16     Cl   17  --   1.81339347E+02  1.71647825E+01 -4.31476501E-02  7.39428642E+00
  17   17   17     Cl   17  --   2.55540054E+02  1.73698013E+01  7.87647726E-02  7.54174890E+00
  18   18   18     Cl   17  --   2.08673379E+02  1.73068209E+01 -2.60921063E-02  7.60158082E+00
  19   19   19     Cl   17  --   2.00786197E+02  1.73867891E+01  8.01198939E-02  7.39473066E+00
  20   20   20     Cl   17  --   2.39059238E+02  1.77907135E+01 -4.25329400E-02  7.59074079E+00
  21   21   21     Pd   46  --   1.46015082E+02  5.29438344E+01 -1.66511425E+00  1.77444746E+01
  22   22   22     Pd   46  --   1.48092549E+02  4.66029748E+01  5.81313946E-01  1.76641009E+01
  23   23   23     Pd   46  --   1.44045159E+02  4.76536498E+01 -5.55661760E-01  1.77255391E+01
  24   24   24     Pd   46  --   1.33852308E+02  4.40257098E+01  1.85803919E-01  1.76591523E+01
  25   25   25     Sn   50  --   1.06430985E+02  4.73526484E+01  5.91259152E-02  1.22537891E+01
  26   26   26     Sn   50  --   1.22511200E+02  4.67377700E+01  2.64267225E-01  1.23795584E+01
  27   27   27     Sn   50  --   1.05518577E+02  4.73775123E+01 -1.31220693E-02  1.22488990E+01
  28   28   28     Sn   50  --   1.27663079E+02  4.69964057E+01  3.32030095E-01  1.23691284E+01
------------------------------------------------------------------------------------------------
  Sum                            5.02321167E+03  7.00530011E+02 -3.95372624E-12  2.60000000E+02
```

critic2 took 18.5 s, reading the grids included, with 16 threads (Intel(R) Xeon(R) Processor).

The basins hold 260.000 of the cell's 260 valence electrons, and fill 744.36 of its 744.36 Å³. An atom's charge is the valence count that the calculation gives it, less the electrons N in its basin. Its radius is that of a sphere of the basin's volume.

| Site | Atoms | Fractional position | Valence | N | Charge (e) | Volume (Å³) | Radius (Å) |
| --- | --- | --- | --- | --- | --- | --- | --- |
| Li1 | 1 | 0.652 0.296 0.363 | 3 | 2.088 | +0.912 | 3.72 | 0.96 |
| Li2 | 1 | 0.268 0.190 0.891 | 3 | 2.088 | +0.912 | 3.69 | 0.96 |
| Sn1 | 1 | 0.572 0.815 0.441 | 14 | 12.254 | +1.746 | 15.77 | 1.56 |
| Sn2 | 1 | 0.858 0.217 0.180 | 14 | 12.380 | +1.620 | 18.15 | 1.63 |
| Sn3 | 1 | 0.794 0.927 0.945 | 14 | 12.249 | +1.751 | 15.64 | 1.55 |
| Sn4 | 1 | 0.274 0.269 0.669 | 14 | 12.369 | +1.631 | 18.92 | 1.65 |
| Pd1 | 1 | 0.936 0.868 0.072 | 18 | 17.744 | +0.256 | 21.64 | 1.73 |
| Pd2 | 1 | 0.934 0.374 0.059 | 18 | 17.664 | +0.336 | 21.95 | 1.74 |
| Pd3 | 1 | 0.471 0.832 0.572 | 18 | 17.726 | +0.274 | 21.35 | 1.72 |
| Pd4 | 1 | 0.504 0.330 0.564 | 18 | 17.659 | +0.341 | 19.83 | 1.68 |
| Cl1 | 1 | 0.347 0.178 0.412 | 7 | 7.647 | -0.647 | 31.37 | 1.96 |
| Cl2 | 1 | 0.959 0.364 0.284 | 7 | 7.580 | -0.580 | 32.86 | 1.99 |
| Cl3 | 1 | 0.056 0.850 0.202 | 7 | 7.499 | -0.499 | 32.76 | 1.99 |
| Cl4 | 1 | 0.436 0.675 0.342 | 7 | 7.594 | -0.594 | 33.79 | 2.01 |
| Cl5 | 1 | 0.679 0.676 0.092 | 7 | 7.399 | -0.399 | 30.76 | 1.94 |
| Cl6 | 1 | 0.509 0.210 0.219 | 7 | 7.573 | -0.573 | 38.49 | 2.09 |
| Cl7 | 1 | 0.777 0.409 0.476 | 7 | 7.605 | -0.605 | 29.87 | 1.92 |
| Cl8 | 1 | 0.188 0.057 0.036 | 7 | 7.427 | -0.427 | 26.66 | 1.85 |
| Cl9 | 1 | 0.882 0.900 0.390 | 7 | 7.589 | -0.589 | 32.71 | 1.98 |
| Cl10 | 1 | 0.560 0.281 0.961 | 7 | 7.629 | -0.629 | 30.99 | 1.95 |
| Cl11 | 1 | 0.398 0.356 0.782 | 7 | 7.605 | -0.605 | 35.62 | 2.04 |
| Cl12 | 1 | 0.307 0.894 0.697 | 7 | 7.525 | -0.525 | 32.75 | 1.98 |
| Cl13 | 1 | 0.512 0.820 0.889 | 7 | 7.582 | -0.582 | 34.21 | 2.01 |
| Cl14 | 1 | 0.236 0.638 0.537 | 7 | 7.394 | -0.394 | 26.87 | 1.86 |
| Cl15 | 1 | 0.904 0.421 0.681 | 7 | 7.542 | -0.542 | 37.87 | 2.08 |
| Cl16 | 1 | 0.022 0.519 0.940 | 7 | 7.602 | -0.602 | 30.92 | 1.95 |
| Cl17 | 1 | 0.739 0.003 0.596 | 7 | 7.395 | -0.395 | 29.75 | 1.92 |
| Cl18 | 1 | 0.979 0.032 0.844 | 7 | 7.591 | -0.591 | 35.42 | 2.04 |

For an error bar the charges were found again in r²SCAN with lighter settings: 500 eV, a 2×2×1 mesh, a grid of 90×90×256 points and no rVV10.

```
* Integrated atomic properties
# Integrable properties 1 to 4
# Id   cp   ncp   Name  Z   mult     Volume            Pop             Lap          electrons
  1    1    1      Li   3   --   2.53533123E+01  2.08834292E+00  1.59688435E-03  2.08880489E+00
  2    2    2      Li   3   --   2.51125326E+01  2.09134808E+00 -6.75057662E-03  2.08888757E+00
  3    3    3      Cl   17  --   2.11671290E+02  1.74430706E+01  2.05415441E-01  7.64667060E+00
  4    4    4      Cl   17  --   2.21706802E+02  1.71142600E+01 -2.74472817E-01  7.57898572E+00
  5    5    5      Cl   17  --   2.20887680E+02  1.71504186E+01  1.66173674E-01  7.49876659E+00
  6    6    6      Cl   17  --   2.27898997E+02  1.72737032E+01  5.42902708E-02  7.59376767E+00
  7    7    7      Cl   17  --   2.07679775E+02  1.73733262E+01 -7.81332879E-02  7.40138137E+00
  8    8    8      Cl   17  --   2.60512583E+02  1.83911638E+01  2.50268080E-01  7.57368795E+00
  9    9    9      Cl   17  --   2.01678821E+02  1.82988744E+01  1.99382822E-01  7.60637078E+00
  10   10   10     Cl   17  --   1.80776889E+02  1.80171971E+01  1.62625988E-01  7.43058563E+00
  11   11   11     Cl   17  --   2.20909607E+02  1.78634250E+01 -1.09981784E-01  7.58959149E+00
  12   12   12     Cl   17  --   2.09391081E+02  1.72422311E+01 -1.02438738E-01  7.62956519E+00
  13   13   13     Cl   17  --   2.40337059E+02  1.92402087E+01 -1.63416103E-01  7.60444061E+00
  14   14   14     Cl   17  --   2.20475681E+02  1.69120681E+01  1.60429865E+00  7.52385287E+00
  15   15   15     Cl   17  --   2.30860121E+02  1.73740735E+01  2.52939898E-02  7.58157987E+00
  16   16   16     Cl   17  --   1.81825496E+02  1.67687777E+01  3.26146591E-01  7.39674520E+00
  17   17   17     Cl   17  --   2.56010952E+02  1.72721528E+01 -1.02378327E-01  7.54218512E+00
  18   18   18     Cl   17  --   2.08251336E+02  1.72837006E+01  1.45270873E-01  7.60140285E+00
  19   19   19     Cl   17  --   2.01043812E+02  1.68164872E+01  4.89048622E-01  7.39704317E+00
  20   20   20     Cl   17  --   2.39537132E+02  1.98986518E+01 -4.94245665E-02  7.59075478E+00
  21   21   21     Pd   46  --   1.45189430E+02  4.40821927E+01 -1.44323342E-01  1.77389568E+01
  22   22   22     Pd   46  --   1.47233898E+02  4.51775585E+01 -1.76972770E-01  1.76564276E+01
  23   23   23     Pd   46  --   1.43257816E+02  4.38973846E+01 -1.11960613E+00  1.77184567E+01
  24   24   24     Pd   46  --   1.33315883E+02  4.37827787E+01 -1.95746809E-01  1.76513321E+01
  25   25   25     Sn   50  --   1.06338673E+02  4.65337667E+01  3.80989594E-01  1.22584532E+01
  26   26   26     Sn   50  --   1.22515553E+02  4.70143840E+01 -1.80096663E-01  1.23829521E+01
  27   27   27     Sn   50  --   1.05559083E+02  4.63038347E+01  1.50012108E-01  1.22533824E+01
  28   28   28     Sn   50  --   1.27880371E+02  4.66046003E+01 -1.45707168E+00  1.23749701E+01
------------------------------------------------------------------------------------------------
  Sum                            5.02321167E+03  6.85309982E+02 -8.41771097E-13  2.60000001E+02
```

critic2 took 6.8 s, reading the grids included, with 16 threads (AMD EPYC).

Then they were found with those settings in the hybrid HSE06.

```
       N       E                     dE             d eps       ncg     rms          rms(c)
DAV:   1    -0.113062543069E+03   -0.11306E+03   -0.45925E+00  1940   0.134E+01    0.344E+00
DAV:   2    -0.113152320523E+03   -0.89777E-01   -0.60793E-01  2240   0.619E+00    0.274E+00
DAV:   3    -0.113162294301E+03   -0.99738E-02   -0.66714E-02  1900   0.150E+00    0.251E+00
DAV:   4    -0.113163515647E+03   -0.12213E-02   -0.15050E-02  1604   0.110E+00    0.183E+00
DAV:   5    -0.113163426040E+03    0.89607E-04   -0.28204E-03   856   0.600E-01    0.140E+00
DAV:   6    -0.113163239200E+03    0.18684E-03   -0.10623E-03   704   0.624E-01    0.106E+00
DAV:   7    -0.113163241592E+03   -0.23913E-05   -0.18465E-03   768   0.526E-01    0.807E-01
DAV:   8    -0.113163262536E+03   -0.20944E-04   -0.94352E-04   720   0.575E-01    0.620E-01
DAV:   9    -0.113163306109E+03   -0.43573E-04   -0.85694E-04   656   0.485E-01    0.472E-01
DAV:  10    -0.113163367838E+03   -0.61728E-04   -0.77843E-04   644   0.552E-01    0.362E-01
DAV:  11    -0.113163439391E+03   -0.71554E-04   -0.77941E-04   644   0.459E-01    0.276E-01
DAV:  12    -0.113163512564E+03   -0.73173E-04   -0.69044E-04   644   0.523E-01    0.213E-01
DAV:  13    -0.113163583942E+03   -0.71378E-04   -0.66458E-04   644   0.422E-01    0.164E-01
DAV:  14    -0.113163649496E+03   -0.65554E-04   -0.57655E-04   632   0.476E-01
   1 F= -.11316365E+03 E0= -.11316365E+03  d E =-.395555E-25
```

```
* Integrated atomic properties
# Integrable properties 1 to 4
# Id   cp   ncp   Name  Z   mult     Volume            Pop             Lap          electrons
  1    1    1      Li   3   --   2.57180331E+01  2.09394724E+00  2.40318214E-03  2.09421540E+00
  2    2    2      Li   3   --   2.54782960E+01  2.09722759E+00  3.83769918E-02  2.09458000E+00
  3    3    3      Cl   17  --   2.11969562E+02  1.74495772E+01  2.09035782E-01  7.65278961E+00
  4    4    4      Cl   17  --   2.21729162E+02  1.71165675E+01 -2.58028275E-01  7.58149636E+00
  5    5    5      Cl   17  --   2.21158530E+02  1.71531243E+01  1.72628844E-01  7.50188996E+00
  6    6    6      Cl   17  --   2.27821861E+02  1.72728913E+01  5.60030932E-02  7.59273051E+00
  7    7    7      Cl   17  --   2.08178806E+02  1.73749683E+01 -8.77423805E-02  7.40338187E+00
  8    8    8      Cl   17  --   2.61200656E+02  1.83936978E+01  3.57519609E-01  7.57719864E+00
  9    9    9      Cl   17  --   2.02072316E+02  1.83062848E+01  2.23347378E-01  7.61348744E+00
  10   10   10     Cl   17  --   1.80681903E+02  1.80153236E+01  1.53289044E-01  7.42877190E+00
  11   11   11     Cl   17  --   2.20835646E+02  1.78634604E+01 -1.26818017E-01  7.58939970E+00
  12   12   12     Cl   17  --   2.09874009E+02  1.72495625E+01 -1.23852998E-01  7.63679949E+00
  13   13   13     Cl   17  --   2.40255842E+02  1.92419131E+01 -1.98920823E-01  7.60625836E+00
  14   14   14     Cl   17  --   2.20629341E+02  1.69151256E+01  1.52413186E+00  7.52707772E+00
  15   15   15     Cl   17  --   2.30794616E+02  1.73731602E+01  2.60285378E-02  7.58045435E+00
  16   16   16     Cl   17  --   1.81896293E+02  1.67703728E+01  3.06425894E-01  7.39821821E+00
  17   17   17     Cl   17  --   2.56704632E+02  1.72763081E+01 -8.60001496E-02  7.54696450E+00
  18   18   18     Cl   17  --   2.08418272E+02  1.72896619E+01  1.47433202E-01  7.60702008E+00
  19   19   19     Cl   17  --   2.01233178E+02  1.68182273E+01  4.85222221E-01  7.39878831E+00
  20   20   20     Cl   17  --   2.39554335E+02  1.98981894E+01 -6.41538493E-02  7.59011937E+00
  21   21   21     Pd   46  --   1.44953800E+02  4.40965579E+01 -1.41925365E-01  1.77530965E+01
  22   22   22     Pd   46  --   1.46540980E+02  4.51748466E+01 -1.53696022E-01  1.76539133E+01
  23   23   23     Pd   46  --   1.42959315E+02  4.39076819E+01 -1.12404479E+00  1.77284088E+01
  24   24   24     Pd   46  --   1.33049190E+02  4.37811389E+01 -1.96527996E-01  1.76495403E+01
  25   25   25     Sn   50  --   1.05842967E+02  4.65163950E+01  3.82457170E-01  1.22410090E+01
  26   26   26     Sn   50  --   1.21663793E+02  4.69943455E+01 -3.12119571E-01  1.23631124E+01
  27   27   27     Sn   50  --   1.05057325E+02  4.62856423E+01  1.48673833E-01  1.22351955E+01
  28   28   28     Sn   50  --   1.26939005E+02  4.65835864E+01 -1.35914641E+00  1.23540832E+01
------------------------------------------------------------------------------------------------
  Sum                            5.02321167E+03  6.85309785E+02  9.85656001E-13  2.60000001E+02
```

The error bar is the root of the sum of the squares of the two changes in each element's mean. It covers the settings and the choice between these two functionals, and not the choice of how to divide space.

| Element | First run (e) | Lighter settings (e) | HSE06 (e) | ± |
| --- | --- | --- | --- | --- |
| Li | +0.912 | +0.911 | +0.906 | 0.006 |
| Sn | +1.687 | +1.683 | +1.702 | 0.020 |
| Pd | +0.302 | +0.309 | +0.304 | 0.009 |
| Cl | -0.543 | -0.544 | -0.546 | 0.003 |

Hirshfeld's rule divides space otherwise. It shares the density at each point among the atoms in proportion to their free, neutral densities, and usually gives smaller charges. Here it was applied to the smooth valence density of the first run.

```
* Integrated atomic properties
# Integrable properties 1 to 4
# Id   cp   ncp   Name  Z   mult     Volume            Pop             Lap          electrons
  1    1    1      Li   3   --   1.19371054E+02  2.94384179E+00  2.03729121E+00  2.92803057E+00
  2    2    2      Li   3   --   1.27386482E+02  2.94292372E+00  2.04541248E+00  2.92586186E+00
  3    3    3      Cl   17  --   1.75383735E+02  1.70016280E+01 -8.67340330E-01  7.18954748E+00
  4    4    4      Cl   17  --   1.82539895E+02  1.68369819E+01 -8.41724021E-01  7.11417954E+00
  5    5    5      Cl   17  --   1.94134785E+02  1.73155596E+01 -5.42286688E-01  7.12867157E+00
  6    6    6      Cl   17  --   1.89341328E+02  1.73383942E+01 -8.35060219E-01  7.13546847E+00
  7    7    7      Cl   17  --   1.84562585E+02  1.68896899E+01 -2.03488937E-01  7.13319626E+00
  8    8    8      Cl   17  --   2.09984474E+02  1.83531847E+01 -8.12086529E-01  7.13155966E+00
  9    9    9      Cl   17  --   1.68957621E+02  1.73611232E+01 -7.59051404E-01  7.18481239E+00
  10   10   10     Cl   17  --   1.59359944E+02  1.69464985E+01 -3.10874775E-01  7.12267345E+00
  11   11   11     Cl   17  --   1.81967934E+02  1.76012540E+01 -8.47595833E-01  7.12845162E+00
  12   12   12     Cl   17  --   1.75307233E+02  1.68794682E+01 -8.38731529E-01  7.18377122E+00
  13   13   13     Cl   17  --   1.93501064E+02  1.75164244E+01 -8.77401649E-01  7.13300917E+00
  14   14   14     Cl   17  --   1.89430374E+02  1.73884522E+01 -6.02349658E-01  7.13486131E+00
  15   15   15     Cl   17  --   1.91494705E+02  1.67734940E+01 -8.20113093E-01  7.12194996E+00
  16   16   16     Cl   17  --   1.63543097E+02  1.68946829E+01 -1.97802205E-01  7.12642673E+00
  17   17   17     Cl   17  --   2.15723271E+02  1.69938440E+01 -6.32119022E-01  7.16560416E+00
  18   18   18     Cl   17  --   1.70002122E+02  1.68866186E+01 -7.65376414E-01  7.18465614E+00
  19   19   19     Cl   17  --   1.80325062E+02  1.71413656E+01 -1.39206204E-01  7.15140577E+00
  20   20   20     Cl   17  --   1.93815809E+02  1.73160904E+01 -8.74412212E-01  7.11824443E+00
  21   21   21     Pd   46  --   1.47171243E+02  5.29388250E+01 -7.72950751E-01  1.77353768E+01
  22   22   22     Pd   46  --   1.49022976E+02  4.66641485E+01 -6.41654341E-01  1.77213594E+01
  23   23   23     Pd   46  --   1.45918459E+02  4.76814482E+01 -6.75419896E-01  1.77493055E+01
  24   24   24     Pd   46  --   1.37452786E+02  4.40864962E+01 -6.33570547E-01  1.77159751E+01
  25   25   25     Sn   50  --   1.99735200E+02  4.87468140E+01  2.66736578E+00  1.36510170E+01
  26   26   26     Sn   50  --   2.32477774E+02  4.80359972E+01  2.55270058E+00  1.36806268E+01
  27   27   27     Sn   50  --   2.05625274E+02  4.87705753E+01  2.65323637E+00  1.36449450E+01
  28   28   28     Sn   50  --   2.39675379E+02  4.82841869E+01  2.53460984E+00  1.36590131E+01
------------------------------------------------------------------------------------------------
  Sum                            5.02321167E+03  7.00530011E+02  3.55721230E-10  2.60000000E+02
```

critic2 took 42.4 s, reading the grids included, with 16 threads (Intel(R) Xeon(R) Processor).

| Element | Valence | Mean N | Hirshfeld charge (e) | Bader charge (e) |
| --- | --- | --- | --- | --- |
| Li | 3 | 2.927 | +0.073 | +0.912 |
| Sn | 14 | 13.659 | +0.341 | +1.687 |
| Pd | 18 | 17.731 | +0.269 | +0.302 |
| Cl | 7 | 7.144 | -0.144 | -0.543 |

The nominal charges are oxidation states that were assumed with the composition, and not calculated, so they need not be this structure's. Against them the mean Bader charges are Li +0.91 for +1 (91%), Sn +1.69 for +2 (84%), Pd +0.30 for +2 (15%) and Cl -0.54 for -1 (54%).

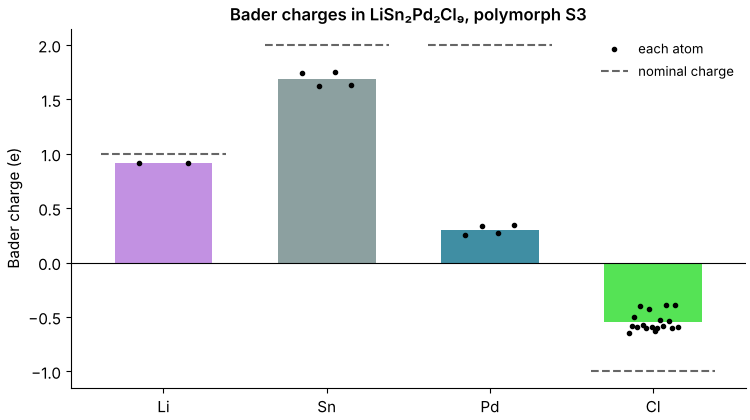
The Bader charge of each atom (dots) and each element's mean (bars), with the assumed nominal charges (dashed).

Neighbours are pairs with no third atom in the sphere that they span, and within 1.2 times either atom's nearest distance, with each distance scaled by the two covalent radii. A contact with under a fifth of the density of the densest one between the same elements is left out, as is one whose line dips twice. Along each pair's straight line the density of all electrons was interpolated, and its least value found. That lies close to the bond critical point of an unbent bond. It is low where closed shells touch, and higher where electrons are shared. Its place divides the distance into two radii.

| Pair | Distance (Å) | In the cell | Least density (e/Å³) | First radius (Å) | Second radius (Å) |
| --- | --- | --- | --- | --- | --- |
| Sn4–Pd4 | 2.498 | 1 | 0.544 | 1.22 | 1.27 |
| Sn1–Pd3 | 2.499 | 1 | 0.551 | 1.22 | 1.27 |
| Sn2–Pd2 | 2.502 | 1 | 0.542 | 1.23 | 1.28 |
| Sn3–Pd1 | 2.509 | 1 | 0.544 | 1.23 | 1.28 |
| Pd3–Cl14 | 2.314 | 1 | 0.595 | 1.11 | 1.20 |
| Pd4–Cl14 | 2.322 | 1 | 0.585 | 1.11 | 1.21 |
| Pd4–Cl17 | 2.323 | 1 | 0.587 | 1.12 | 1.21 |
| Pd1–Cl5 | 2.324 | 1 | 0.581 | 1.12 | 1.21 |
| Pd2–Cl5 | 2.326 | 1 | 0.581 | 1.12 | 1.21 |
| Pd1–Cl8 | 2.327 | 1 | 0.581 | 1.12 | 1.21 |
| Pd3–Cl17 | 2.328 | 1 | 0.577 | 1.12 | 1.21 |
| Pd2–Cl8 | 2.336 | 1 | 0.567 | 1.12 | 1.21 |
| Pd2–Cl16 | 2.462 | 1 | 0.427 | 1.18 | 1.28 |
| Pd4–Cl7 | 2.501 | 1 | 0.394 | 1.20 | 1.30 |
| Pd1–Cl3 | 2.520 | 1 | 0.378 | 1.21 | 1.31 |
| Pd3–Cl12 | 2.530 | 1 | 0.364 | 1.21 | 1.32 |
| Sn4–Cl15 | 2.336 | 1 | 0.609 | 1.10 | 1.24 |
| Sn2–Cl6 | 2.352 | 1 | 0.590 | 1.11 | 1.25 |
| Sn3–Cl13 | 2.357 | 1 | 0.589 | 1.11 | 1.25 |
| Sn2–Cl2 | 2.358 | 1 | 0.583 | 1.11 | 1.25 |
| Sn3–Cl18 | 2.362 | 1 | 0.579 | 1.11 | 1.25 |
| Sn1–Cl9 | 2.363 | 1 | 0.579 | 1.11 | 1.25 |
| Sn1–Cl4 | 2.371 | 1 | 0.572 | 1.11 | 1.26 |
| Sn4–Cl11 | 2.382 | 1 | 0.555 | 1.12 | 1.26 |
| Sn2–Cl3 | 2.422 | 1 | 0.512 | 1.14 | 1.28 |
| Sn4–Cl12 | 2.425 | 1 | 0.510 | 1.14 | 1.29 |
| Sn3–Cl10 | 2.449 | 1 | 0.488 | 1.15 | 1.30 |
| Sn1–Cl1 | 2.467 | 1 | 0.470 | 1.16 | 1.31 |
| Sn1–Cl7 | 2.688 | 1 | 0.307 | 1.26 | 1.42 |
| Sn3–Cl16 | 2.689 | 1 | 0.299 | 1.26 | 1.43 |
| Li1–Cl1 | 2.424 | 1 | 0.110 | 0.80 | 1.62 |
| Li1–Cl7 | 2.463 | 1 | 0.098 | 0.81 | 1.65 |
| Li2–Cl11 | 2.466 | 1 | 0.094 | 0.84 | 1.63 |
| Li2–Cl10 | 2.501 | 1 | 0.091 | 0.83 | 1.68 |
| Li2–Cl13 | 2.520 | 1 | 0.087 | 0.83 | 1.69 |
| Li1–Cl4 | 2.521 | 1 | 0.086 | 0.83 | 1.69 |
| Li2–Cl18 | 2.521 | 1 | 0.084 | 0.83 | 1.69 |
| Li2–Cl16 | 2.525 | 1 | 0.079 | 0.86 | 1.67 |
| Li1–Cl2 | 2.553 | 1 | 0.078 | 0.84 | 1.71 |
| Li1–Cl9 | 2.649 | 1 | 0.064 | 0.87 | 1.77 |
| Li2–Cl8 | 2.863 | 1 | 0.038 | 0.97 | 1.89 |

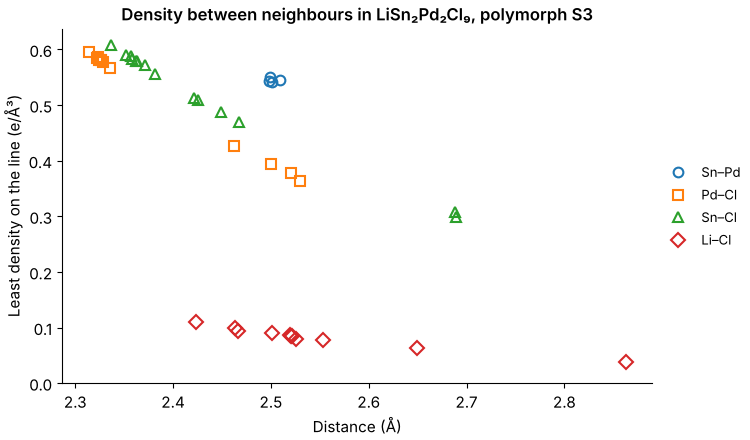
The least electron density on the straight line between each pair of neighbours, against their distance.

This is the density in e/Å³ along the densest contact of each pair of elements, against the share of the way from the first atom to the second.

| Share | Sn–Pd, 2.50 Å | Pd–Cl, 2.31 Å | Sn–Cl, 2.34 Å | Li–Cl, 2.42 Å |
| --- | --- | --- | --- | --- |
| 0.15 | 24.8 | 19.1 | 27.1 | 2.01 |
| 0.20 | 12.5 | 11.3 | 15.5 | 0.648 |
| 0.25 | 5.02 | 6.21 | 6.86 | 0.238 |
| 0.30 | 2.08 | 3.03 | 2.88 | 0.124 |
| 0.35 | 1.05 | 1.51 | 1.34 | 0.112 |
| 0.40 | 0.693 | 0.864 | 0.79 | 0.142 |
| 0.45 | 0.574 | 0.63 | 0.623 | 0.201 |
| 0.50 | 0.553 | 0.602 | 0.624 | 0.296 |
| 0.55 | 0.611 | 0.696 | 0.719 | 0.446 |
| 0.60 | 0.796 | 0.888 | 0.901 | 0.672 |
| 0.65 | 1.24 | 1.18 | 1.17 | 0.996 |
| 0.70 | 2.3 | 1.55 | 1.51 | 1.42 |
| 0.75 | 4.72 | 1.92 | 1.85 | 1.87 |
| 0.80 | 9.29 | 2.58 | 2.48 | 2.42 |
| 0.85 | 15.7 | 7.61 | 7.27 | 6.1 |

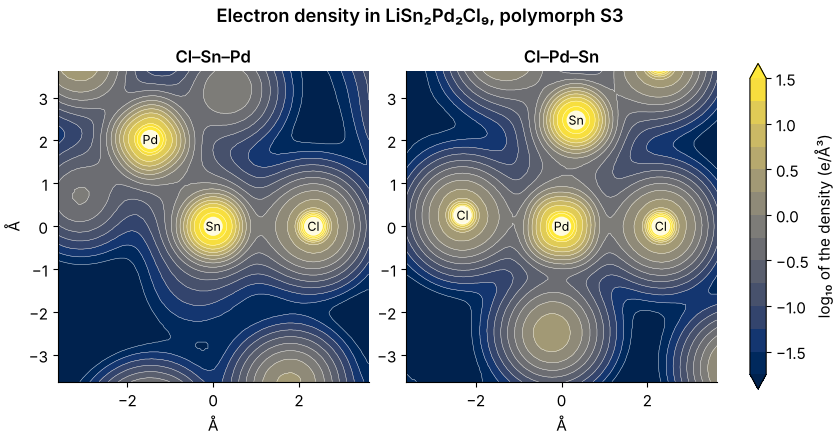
The density of all electrons in planes through Cl–Sn–Pd and Cl–Pd–Sn, with contours a quarter of a decade apart. Atoms within 0.35 Å of a plane are labelled.

The electron localisation function, ELF, is near 1 where electrons pair, 0.5 in a uniform gas, and near 0 between closed shells. It was found from the smooth valence orbitals on a grid of 40×40×112 points, so it is only qualitative near a nucleus, and means nothing inside the cores. These are its values along the same lines.

| Share | Sn–Pd | Pd–Cl | Sn–Cl | Li–Cl |
| --- | --- | --- | --- | --- |
| 0.25 | 0.15 | 0.56 | 0.08 | 0.11 |
| 0.30 | 0.29 | 0.43 | 0.18 | 0.00 |
| 0.35 | 0.39 | 0.27 | 0.26 | 0.05 |
| 0.40 | 0.43 | 0.17 | 0.30 | 0.26 |
| 0.45 | 0.46 | 0.17 | 0.34 | 0.62 |
| 0.50 | 0.46 | 0.32 | 0.49 | 0.81 |
| 0.55 | 0.39 | 0.58 | 0.67 | 0.86 |
| 0.60 | 0.30 | 0.77 | 0.78 | 0.88 |
| 0.65 | 0.31 | 0.84 | 0.81 | 0.89 |
| 0.70 | 0.40 | 0.85 | 0.80 | 0.89 |
| 0.75 | 0.51 | 0.80 | 0.74 | 0.86 |

| Pair | Mean ELF where the density is least |
| --- | --- |
| Sn–Pd | 0.46 |
| Pd–Cl | 0.22 |
| Sn–Cl | 0.35 |
| Li–Cl | 0.02 |

Its maxima above 0.6 that lie over 0.45 Å from every nucleus mark bonding pairs, lone pairs, or the closed outer shell of an anion or a cation. One this close to a heavy atom can lie inside its core. In a void with almost no density the function is unreliable. Those over 0.5 Å beyond the nearest atom's covalent radius aren't listed. This is the highest beside each site.

| Nearest site | ELF | Fractional position | Distance (Å) | Next nearest | Its distance (Å) |
| --- | --- | --- | --- | --- | --- |
| Cl5 | 0.92 | 0.650 0.675 0.134 | 0.79 | Pd1 | 2.68 |
| Cl17 | 0.92 | 0.825 0.000 0.562 | 0.82 | Pd4 | 2.57 |
| Cl8 | 0.92 | 0.275 0.025 0.062 | 0.73 | Pd1 | 2.62 |
| Cl14 | 0.92 | 0.150 0.650 0.571 | 0.83 | Pd3 | 2.62 |
| Cl3 | 0.91 | 0.975 0.800 0.223 | 0.77 | Sn2 | 2.71 |
| Cl12 | 0.91 | 0.200 0.875 0.696 | 0.73 | Sn4 | 2.74 |
| Cl18 | 0.91 | 0.050 0.925 0.830 | 0.78 | Sn3 | 2.66 |
| Cl13 | 0.91 | 0.550 0.750 0.857 | 0.76 | Sn3 | 2.75 |
| Cl11 | 0.91 | 0.525 0.325 0.777 | 0.79 | Sn4 | 2.67 |
| Cl7 | 0.91 | 0.875 0.400 0.500 | 0.76 | Pd4 | 2.77 |
| Cl9 | 0.91 | 0.975 0.875 0.420 | 0.79 | Sn1 | 2.73 |
| Cl2 | 0.91 | 0.075 0.300 0.295 | 0.78 | Sn2 | 2.70 |
| Cl4 | 0.91 | 0.325 0.750 0.330 | 0.77 | Sn1 | 2.72 |
| Cl15 | 0.91 | 0.875 0.425 0.723 | 0.80 | Sn4 | 2.70 |
| Cl6 | 0.91 | 0.475 0.125 0.196 | 0.78 | Sn2 | 2.68 |
| Cl16 | 0.91 | 0.125 0.550 0.946 | 0.75 | Li2 | 2.56 |
| Cl10 | 0.90 | 0.525 0.275 0.000 | 0.75 | Sn3 | 2.72 |
| Cl1 | 0.90 | 0.225 0.175 0.402 | 0.81 | Cl2 | 2.81 |
| Pd2 | 0.71 | 0.900 0.450 0.045 | 0.54 | Cl5 | 2.00 |
| Pd4 | 0.71 | 0.500 0.400 0.545 | 0.56 | Cl14 | 1.98 |
| Pd3 | 0.71 | 0.500 0.850 0.598 | 0.55 | Cl17 | 2.02 |
| Pd1 | 0.70 | 0.900 0.850 0.098 | 0.56 | Cl5 | 2.03 |

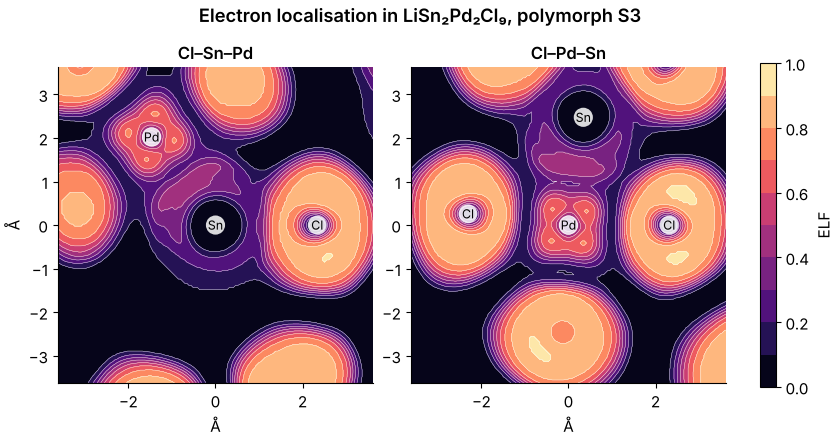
The electron localisation function of the valence electrons in planes through Cl–Sn–Pd and Cl–Pd–Sn. Atoms within 0.35 Å of a plane are labelled, and values inside their cores mean nothing. Any specks or ragged edges where the density is low are numerical noise.

VASP averages an electron's electrostatic energy in the smooth density over a small sphere round each nucleus. Between atoms of one element, a lower energy tends to bind the core electrons more tightly. It isn't a core level, which also feels exchange and correlation, and the true shape of the atom's own shells inside its sphere. So calculated core levels can split by more or less. These are VASP's values in eV, with the atoms in order of atomic number.

```
 average (electrostatic) potential at core
       1 -43.4222       2 -43.6651       3-151.2581       4-151.8986       5-152.2375
       6-151.6108       7-152.7566       8-151.9170       9-151.6237      10-152.7389
      11-151.6585      12-151.5368      13-151.8116      14-152.1400      15-151.8699
      16-152.5110      17-151.6553      18-151.7660      19-152.2724      20-151.9261
      21-100.8888      22-100.8786      23-100.4191      24-100.6629      25 -84.7209
      26 -85.0175      27 -85.0014      28 -84.8613
```

| Site | Energy at the core (eV) | Below the element's mean (eV) | Madelung potential of the Bader charges (V) | Of the nominal charges (V) |
| --- | --- | --- | --- | --- |
| Li1 | -43.422 | -0.12 | -8.25 | -13.60 |
| Li2 | -43.665 | +0.12 | -8.36 | -12.76 |
| Sn1 | -84.721 | -0.18 | -12.11 | -13.90 |
| Sn2 | -85.017 | +0.12 | -10.31 | -10.85 |
| Sn3 | -85.001 | +0.10 | -11.71 | -12.52 |
| Sn4 | -84.861 | -0.04 | -11.33 | -12.29 |
| Pd1 | -100.889 | +0.18 | +1.11 | -5.93 |
| Pd2 | -100.879 | +0.17 | -0.19 | -6.57 |
| Pd3 | -100.419 | -0.29 | -0.15 | -7.98 |
| Pd4 | -100.663 | -0.05 | -0.89 | -8.16 |
| Cl1 | -151.258 | -0.70 | +5.87 | +7.03 |
| Cl2 | -151.899 | -0.06 | +4.84 | +4.48 |
| Cl3 | -152.238 | +0.28 | +4.35 | +9.03 |
| Cl4 | -151.611 | -0.34 | +4.87 | +3.77 |
| Cl5 | -152.757 | +0.80 | +4.93 | +16.11 |
| Cl6 | -151.917 | -0.04 | +5.49 | +7.12 |
| Cl7 | -151.624 | -0.33 | +5.83 | +10.35 |
| Cl8 | -152.739 | +0.78 | +5.50 | +16.24 |
| Cl9 | -151.659 | -0.30 | +5.20 | +4.76 |
| Cl10 | -151.537 | -0.42 | +6.56 | +10.07 |
| Cl11 | -151.812 | -0.14 | +4.90 | +4.99 |
| Cl12 | -152.140 | +0.19 | +4.24 | +8.80 |
| Cl13 | -151.870 | -0.09 | +5.28 | +5.66 |
| Cl14 | -152.511 | +0.56 | +4.24 | +14.43 |
| Cl15 | -151.655 | -0.30 | +4.34 | +7.69 |
| Cl16 | -151.766 | -0.19 | +5.77 | +10.63 |
| Cl17 | -152.272 | +0.32 | +3.76 | +14.07 |
| Cl18 | -151.926 | -0.03 | +5.35 | +5.16 |

The Madelung potentials are Ewald sums over point charges at the other nuclei. A higher one binds electrons more tightly, but it leaves out the atom's own charge and the shapes of its neighbours, so it need not follow small shifts. Their energy, E = ½ Σ qV, is -2.54 eV per atom with the Bader charges and -6.13 with the nominal ones.

## Thermal expansion and heat capacity of polymorph S3

The phonons here are calculated in the learned interatomic potential that was used for the structure search.

A harmonic crystal doesn't expand. A real one does because its frequencies change with strain, so that straining it can lower the phonons' free energy at the cost of some elastic energy. Two routes are taken. The first expands to first order about the static structure, which gives every direction. The second finds the least of the free energy over several volumes, which also gives the bulk modulus against temperature, but it keeps the static shape of the cell at each volume. Neither includes the change of frequency that the phonons' own amplitudes bring.

### Polymorph S3

The structure (P1, 28 atoms) was taken from DFT and relaxed again in the learned potential, since phonons need a structure at rest in the forces that are used. Its volume went from 26.584 to 26.462 Å³ per atom, a change of −0.5%, and the furthest that an atom moved within the cell was 0.080 Å. The conventional cell is then a = 6.397, b = 6.519 and c = 18.439 Å, with α = 86.1°, β = 89.0° and γ = 75.0°.

The force constants come from moving each of the 28 atoms of the primitive cell by ±0.02 Å along three axes, in a supercell of 1512 atoms. On a mesh of 12×12×4 wave vectors, which avoids Γ, the frequencies reach 11.43 THz and average 5.24 THz. The lowest is 0.10 THz, so none is imaginary.

The mesh's modes are spread as follows, per atom of the crystal. Each mode is divided among the elements by their shares of its kinetic energy.

| Frequency (THz) | All | Li | Cl | Pd | Sn |
| --- | --- | --- | --- | --- | --- |
| 0.00 to 0.38 | 0.0102 | 0.0001 | 0.0043 | 0.0027 | 0.0031 |
| 0.38 to 0.76 | 0.0923 | 0.0006 | 0.0421 | 0.0232 | 0.0265 |
| 0.76 to 1.14 | 0.1287 | 0.0010 | 0.0666 | 0.0239 | 0.0372 |
| 1.14 to 1.52 | 0.1360 | 0.0011 | 0.0777 | 0.0185 | 0.0388 |
| 1.52 to 1.91 | 0.1486 | 0.0023 | 0.0874 | 0.0240 | 0.0349 |
| 1.91 to 2.29 | 0.1672 | 0.0031 | 0.1078 | 0.0296 | 0.0267 |
| 2.29 to 2.67 | 0.1612 | 0.0027 | 0.1049 | 0.0307 | 0.0229 |
| 2.67 to 3.05 | 0.1508 | 0.0021 | 0.0953 | 0.0326 | 0.0208 |
| 3.05 to 3.43 | 0.1782 | 0.0030 | 0.1114 | 0.0429 | 0.0210 |
| 3.43 to 3.81 | 0.1895 | 0.0024 | 0.1312 | 0.0360 | 0.0199 |
| 3.81 to 4.19 | 0.1364 | 0.0030 | 0.1068 | 0.0117 | 0.0150 |
| 4.19 to 4.57 | 0.1164 | 0.0018 | 0.0963 | 0.0054 | 0.0129 |
| 4.57 to 4.95 | 0.0304 | 0.0003 | 0.0256 | 0.0017 | 0.0028 |
| 4.95 to 5.34 | 0.0685 | 0.0035 | 0.0591 | 0.0023 | 0.0035 |
| 5.34 to 5.72 | 0.0714 | 0.0011 | 0.0586 | 0.0019 | 0.0099 |
| 5.72 to 6.10 | 0.1001 | 0.0039 | 0.0720 | 0.0064 | 0.0178 |
| 6.10 to 6.48 | 0.0428 | 0.0033 | 0.0357 | 0.0012 | 0.0027 |
| 6.48 to 6.86 | 0.0315 | 0.0190 | 0.0107 | 0.0006 | 0.0012 |
| 6.86 to 7.24 | 0.1114 | 0.0314 | 0.0316 | 0.0369 | 0.0115 |
| 7.24 to 7.62 | 0.0515 | 0.0110 | 0.0188 | 0.0189 | 0.0028 |
| 7.62 to 8.00 | 0.0569 | 0.0182 | 0.0224 | 0.0145 | 0.0018 |
| 8.00 to 8.39 | 0.0594 | 0.0244 | 0.0325 | 0.0007 | 0.0018 |
| 8.39 to 8.77 | 0.1344 | 0.0208 | 0.1101 | 0.0012 | 0.0023 |
| 8.77 to 9.15 | 0.0549 | 0.0114 | 0.0404 | 0.0014 | 0.0018 |
| 9.15 to 9.53 | 0.0341 | 0.0079 | 0.0209 | 0.0004 | 0.0049 |
| 9.53 to 9.91 | 0.1400 | 0.0189 | 0.0840 | 0.0233 | 0.0138 |
| 9.91 to 10.29 | 0.1116 | 0.0036 | 0.0702 | 0.0329 | 0.0049 |
| 10.29 to 10.67 | 0.0708 | 0.0018 | 0.0520 | 0.0009 | 0.0161 |
| 10.67 to 11.05 | 0.0972 | 0.0051 | 0.0691 | 0.0011 | 0.0219 |
| 11.05 to 11.43 | 0.1177 | 0.0057 | 0.0830 | 0.0013 | 0.0277 |

#### Heat capacity and entropy

With x = hν/kT, a mode adds k·x²eˣ/(eˣ − 1)² to the heat capacity, k[x/(eˣ − 1) − ln(1 − e⁻ˣ)] to the entropy, and hν/2 + kT ln(1 − e⁻ˣ) to the free energy. These are averaged over the mesh, and given per atom. The mean square frequency is 38.44 THz², which corresponds to a Debye temperature of (h/k)·√(5⟨ν²⟩/3) = 384 K.

| T (K) | Free energy (meV) | Energy (meV) | Entropy (k) | Cv (k) | Cv (J/(g K)) |
| --- | --- | --- | --- | --- | --- |
| 0 | 32.53 | 32.53 | 0.0000 | 0.0000 | 0.0000 |
| 30 | 32.20 | 33.14 | 0.3648 | 0.5974 | 0.0896 |
| 40 | 31.79 | 33.76 | 0.5712 | 0.8450 | 0.1267 |
| 50 | 31.21 | 34.59 | 0.7839 | 1.0648 | 0.1597 |
| 75 | 28.95 | 37.39 | 1.3044 | 1.5121 | 0.2268 |
| 100 | 25.62 | 41.03 | 1.7885 | 1.8543 | 0.2781 |
| 125 | 21.28 | 45.31 | 2.2314 | 2.1125 | 0.3168 |
| 150 | 16.03 | 50.08 | 2.6343 | 2.3039 | 0.3455 |
| 200 | 3.13 | 60.59 | 3.3344 | 2.5506 | 0.3825 |
| 250 | −12.54 | 71.91 | 3.9200 | 2.6914 | 0.4036 |
| 300 | −30.53 | 83.71 | 4.4189 | 2.7768 | 0.4164 |
| 350 | −50.52 | 95.80 | 4.8514 | 2.8318 | 0.4246 |
| 400 | −72.26 | 108.08 | 5.2321 | 2.8691 | 0.4302 |
| 450 | −95.55 | 120.51 | 5.5716 | 2.8953 | 0.4342 |
| 500 | −120.23 | 133.02 | 5.8777 | 2.9145 | 0.4370 |
| 600 | −173.24 | 158.26 | 6.4115 | 2.9399 | 0.4409 |
| 700 | −230.50 | 183.66 | 6.8660 | 2.9555 | 0.4432 |
| 800 | −291.41 | 209.18 | 7.2614 | 2.9658 | 0.4447 |
| 900 | −355.52 | 234.77 | 7.6111 | 2.9729 | 0.4458 |
| 1000 | −422.48 | 260.41 | 7.9246 | 2.9779 | 0.4466 |

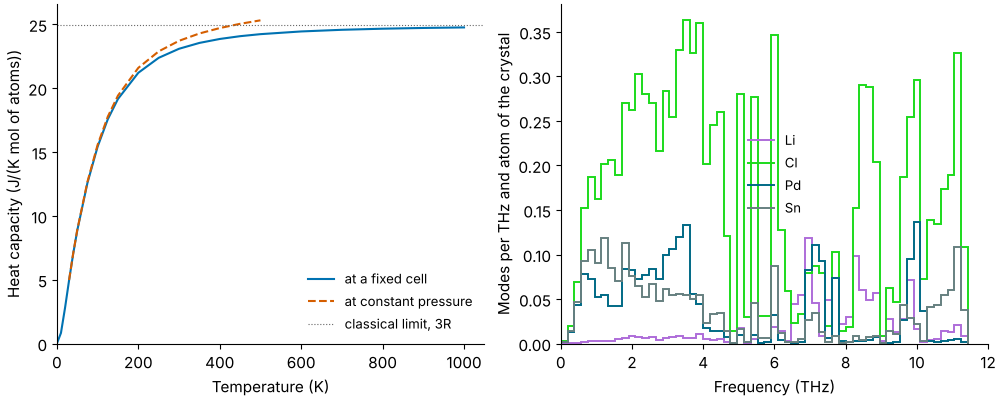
The lattice's heat capacity in S3 (left), and the density of the phonons from which it comes, divided among the elements by their shares of each mode's kinetic energy (right). The curve at constant pressure ends before the strain from warming passes 1.7% in the mean or 3% in one direction.

#### Stiffness

The cell was strained by ±0.6% in each of the six Voigt directions, with shears as engineering strains, and its atoms were relaxed each time. x, y and z are the Cartesian axes in which the conventional cell's unit vectors are a = (1.000, 0.001, 0.000), b = (0.258, 0.966, 0.000), c = (0.018, 0.065, 0.998). Stresses are in GPa, and positive in tension.

| Strain | xx | yy | zz | yz | xz | xy | Energy (meV/atom) | Largest shift (Å) |
| --- | --- | --- | --- | --- | --- | --- | --- | --- |
| +xx | 0.093 | 0.045 | 0.046 | −0.003 | −0.010 | −0.015 | 0.047 | 0.018 |
| −xx | −0.102 | −0.048 | −0.049 | 0.003 | 0.011 | 0.016 | 0.050 | 0.018 |
| +yy | 0.044 | 0.120 | 0.030 | −0.012 | −0.002 | 0.007 | 0.060 | 0.022 |
| −yy | −0.049 | −0.129 | −0.033 | 0.013 | 0.002 | −0.008 | 0.063 | 0.022 |
| +zz | 0.046 | 0.031 | 0.145 | −0.002 | −0.020 | −0.005 | 0.072 | 0.030 |
| −zz | −0.050 | −0.033 | −0.155 | 0.001 | 0.022 | 0.006 | 0.076 | 0.029 |
| +yz | −0.003 | −0.013 | −0.003 | 0.026 | 0.000 | −0.008 | 0.015 | 0.016 |
| −yz | 0.002 | 0.013 | 0.002 | −0.027 | 0.000 | 0.008 | 0.015 | 0.016 |
| +xz | −0.012 | −0.003 | −0.022 | 0.000 | 0.039 | −0.003 | 0.021 | 0.020 |
| −xz | 0.009 | 0.002 | 0.020 | 0.000 | −0.039 | 0.003 | 0.020 | 0.021 |
| +xy | −0.017 | 0.007 | −0.006 | −0.009 | −0.003 | 0.029 | 0.014 | 0.017 |
| −xy | 0.014 | −0.008 | 0.005 | 0.008 | 0.003 | −0.029 | 0.014 | 0.017 |

Each column of the stiffness is the difference between two such stresses over 0.012. So C₁₁ = (0.093 − (−0.102))/0.012 = 16.2 GPa. Making the matrix symmetric and giving it the relaxed structure's symmetry changes no entry by more than 0.1 GPa.

| C (GPa) | xx | yy | zz | yz | xz | xy |
| --- | --- | --- | --- | --- | --- | --- |
| xx | 16.2 | 7.7 | 8.0 | −0.5 | −1.8 | −2.6 |
| yy | 7.7 | 20.7 | 5.3 | −2.1 | −0.4 | 1.3 |
| zz | 8.0 | 5.3 | 25.0 | −0.3 | −3.5 | −0.9 |
| yz | −0.5 | −2.1 | −0.3 | 4.4 | −0.1 | −1.4 |
| xz | −1.8 | −0.4 | −3.5 | −0.1 | 6.5 | −0.5 |
| xy | −2.6 | 1.3 | −0.9 | −1.4 | −0.5 | 4.8 |

Its least eigenvalue is 2.6 GPa, so it resists every strain. Its inverse is the compliance S, and one over the sum of S's upper left nine entries is the static bulk modulus under even pressure, 10.2 GPa.

#### Grüneisen parameters

The force constants were calculated again in each of the twelve strained cells. A mode with eigenvector e and angular frequency ω then has γᵢ = −⟨e|∂D/∂εᵢ|e⟩/(2ω²) = −∂ln ω/∂εᵢ, where D is the dynamical matrix, and its volume parameter is the mean of γ along x, y and z. The optical modes at Γ are these. Modes within 0.005 THz share their mean. No separate long-range electric term is added to the phonons, so the splitting of longitudinal from transverse optical modes is missing at Γ and rough near it.

| Mode | THz | Mostly | γ xx | γ yy | γ zz | γ volume |
| --- | --- | --- | --- | --- | --- | --- |
| 4 | 0.42 | Cl 38% | −1.06 | 4.28 | 0.82 | 1.35 |
| 5 | 0.58 | Cl 43% | 3.48 | 1.50 | 5.23 | 3.40 |
| 6 | 0.78 | Cl 58% | 2.45 | 2.68 | 3.05 | 2.73 |
| 7 | 0.96 | Cl 58% | 2.55 | 2.38 | 3.29 | 2.74 |
| 8 | 1.07 | Cl 67% | 1.82 | 2.47 | 4.34 | 2.88 |
| 9 | 1.17 | Cl 45% | 1.30 | 0.99 | 3.58 | 1.96 |
| 10 | 1.28 | Cl 54% | 0.82 | 0.35 | 1.52 | 0.90 |
| 11 | 1.42 | Cl 82% | 2.30 | 1.61 | 2.91 | 2.27 |
| 12 | 1.57 | Cl 70% | 2.16 | 1.52 | 1.99 | 1.89 |
| 13 | 1.70 | Cl 70% | 0.53 | 1.40 | 2.18 | 1.37 |
| 14 | 1.84 | Cl 61% | 0.95 | 1.47 | 1.99 | 1.47 |
| 15 | 2.03 | Cl 66% | −0.13 | 1.45 | 0.67 | 0.66 |
| 16 | 2.10 | Cl 60% | 1.17 | 0.57 | 0.59 | 0.78 |
| 17 | 2.18 | Cl 59% | 0.33 | 0.94 | 0.96 | 0.74 |
| 18 | 2.21 | Cl 55% | 0.90 | 1.07 | 0.84 | 0.93 |
| 19 | 2.34 | Cl 58% | 0.90 | 1.41 | 1.10 | 1.14 |
| 20 | 2.37 | Cl 68% | 1.08 | 0.66 | −0.02 | 0.57 |
| 21 | 2.50 | Cl 64% | 0.94 | 1.20 | 0.82 | 0.99 |
| 22 | 2.56 | Cl 72% | 1.32 | 1.42 | 0.80 | 1.18 |
| 23 | 2.61 | Cl 56% | 0.75 | 0.90 | 0.42 | 0.69 |
| 24 | 2.66 | Cl 57% | 0.80 | 0.98 | 0.94 | 0.90 |
| 25 | 2.83 | Cl 85% | 0.82 | 1.49 | 0.84 | 1.05 |
| 26 | 2.88 | Cl 84% | −0.01 | 0.65 | 1.07 | 0.57 |
| 27 | 2.94 | Cl 63% | 0.17 | 0.58 | 0.49 | 0.41 |
| 28 | 3.01 | Cl 68% | 1.11 | 1.26 | 0.27 | 0.88 |
| 29 | 3.09 | Cl 74% | 0.12 | 0.39 | 0.43 | 0.31 |
| 30 | 3.14 | Cl 60% | 0.34 | 0.75 | −0.01 | 0.36 |
| 31 | 3.23 | Cl 61% | 0.46 | 0.64 | 0.85 | 0.65 |
| 32 | 3.33 | Cl 52% | 0.35 | 0.86 | 0.32 | 0.51 |
| 33 | 3.42 | Cl 65% | 0.32 | 0.55 | 0.60 | 0.49 |
| 34 | 3.49 | Pd 48% | 0.46 | 0.48 | 0.21 | 0.38 |
| 35 | 3.58 | Cl 76% | 0.70 | 0.65 | 0.98 | 0.77 |
| 36 | 3.61 | Cl 52% | 0.27 | 0.51 | 0.26 | 0.35 |
| 37 | 3.70 | Cl 65% | 0.10 | 0.34 | 0.03 | 0.16 |
| 38 | 3.75 | Cl 71% | 0.42 | 0.87 | 0.37 | 0.56 |
| 39 | 3.78 | Cl 83% | 1.17 | 0.67 | 0.28 | 0.71 |
| 40 | 3.85 | Cl 68% | 0.50 | 0.25 | 0.18 | 0.31 |
| 41 | 3.89 | Cl 79% | 0.17 | 0.34 | 0.34 | 0.28 |
| 42 | 4.05 | Cl 84% | 0.56 | 0.53 | 0.78 | 0.63 |
| 43 | 4.16 | Cl 73% | 0.44 | 0.51 | 0.58 | 0.51 |
| 44 | 4.41 | Cl 85% | 0.28 | 0.40 | 0.46 | 0.38 |
| 45 | 4.52 | Cl 80% | 0.14 | 0.26 | 0.34 | 0.25 |
| 46 | 4.66 | Cl 84% | −0.40 | 0.24 | 0.28 | 0.04 |
| 47 | 5.06 | Cl 89% | 0.91 | 1.02 | 0.10 | 0.68 |
| 48 | 5.09 | Cl 86% | 0.92 | 1.74 | 0.42 | 1.02 |
| 49 | 5.44 | Cl 82% | 0.25 | 0.15 | 0.97 | 0.46 |
| 50 | 5.53 | Cl 80% | 0.13 | 0.31 | 0.67 | 0.37 |
| 51 | 5.95 | Cl 73% | 0.32 | 0.59 | 0.51 | 0.47 |
| 52 | 6.07 | Cl 77% | 0.08 | 0.50 | 0.57 | 0.38 |
| 53 | 6.16 | Cl 72% | 0.23 | 0.25 | 0.48 | 0.32 |
| 54 | 6.35 | Cl 92% | 1.11 | 1.98 | 0.47 | 1.19 |
| 55 | 6.50 | Li 68% | 1.11 | 4.73 | 0.78 | 2.20 |
| 56 | 7.00 | Pd 52% | 0.14 | 0.02 | 0.68 | 0.28 |
| 57 | 7.05 | Li 60% | 1.09 | 1.75 | 2.19 | 1.67 |
| 58 | 7.11 | Pd 37% | 0.46 | 0.81 | 1.23 | 0.83 |
| 59 | 7.38 | Pd 48% | 0.30 | 0.36 | 0.50 | 0.39 |
| 60 | 7.66 | Li 76% | 1.08 | 2.80 | 1.72 | 1.87 |
| 61 | 7.73 | Cl 42% | 0.32 | 0.09 | 0.49 | 0.30 |
| 62 | 8.00 | Cl 45% | 1.32 | 0.52 | −0.56 | 0.43 |
| 63 | 8.21 | Cl 67% | 0.39 | −0.17 | −0.31 | −0.03 |
| 64 | 8.43 | Cl 97% | 0.37 | 0.23 | −0.10 | 0.17 |
| 65 | 8.52 | Cl 96% | 0.17 | −0.23 | −0.02 | −0.03 |
| 66 | 8.56 | Cl 99% | 0.36 | 0.25 | −0.15 | 0.15 |
| 67 | 8.62 | Cl 96% | 0.37 | 0.31 | 0.05 | 0.24 |
| 68 | 8.79 | Li 61% | 0.63 | −0.47 | −0.23 | −0.02 |
| 69 | 9.26 | Cl 65% | 0.51 | 0.49 | −0.28 | 0.24 |
| 70 | 9.53 | Cl 75% | 0.01 | 0.22 | 0.15 | 0.13 |
| 71 | 9.74 | Cl 68% | 0.25 | 0.22 | 0.27 | 0.25 |
| 72 | 9.83 | Cl 55% | 0.29 | −0.04 | 0.12 | 0.12 |
| 73 | 9.86 | Cl 46% | 0.57 | 0.09 | 0.52 | 0.39 |
| 74 | 9.90 | Cl 60% | 0.16 | −0.37 | −0.06 | −0.09 |
| 75 | 10.08 | Cl 62% | 0.13 | 0.43 | −0.11 | 0.15 |
| 76 | 10.10 | Cl 64% | 0.30 | 0.45 | 0.06 | 0.27 |
| 77 | 10.41 | Cl 75% | 0.13 | 0.11 | 0.34 | 0.19 |
| 78 | 10.63 | Cl 70% | 0.15 | 0.02 | 0.28 | 0.15 |
| 79 | 10.70 | Cl 69% | 0.14 | 0.00 | 0.47 | 0.20 |
| 80 | 10.79 | Cl 71% | 0.08 | 0.10 | 0.41 | 0.20 |
| 81 | 10.94 | Cl 74% | 0.18 | 0.04 | 0.23 | 0.15 |
| 82 | 11.07 | Cl 73% | 0.04 | 0.09 | 0.13 | 0.09 |
| 83 | 11.18 | Cl 71% | 0.12 | 0.15 | 0.32 | 0.20 |
| 84 | 11.30 | Cl 70% | 0.30 | 0.04 | 0.23 | 0.19 |

Over the whole mesh, with the branches numbered by frequency at each wave vector:

| Branch | Range (THz) | Mean γ | Its standard deviation | Heat capacity at 300 K (k) | Mostly |
| --- | --- | --- | --- | --- | --- |
| 1 | 0.10 to 0.72 | 3.75 | 1.40 | 0.996 | Cl 47% |
| 2 | 0.16 to 0.86 | 2.97 | 0.88 | 0.999 | Cl 48% |
| 3 | 0.20 to 0.91 | 2.87 | 0.82 | 0.999 | Cl 48% |
| 4 | 0.41 to 1.07 | 2.65 | 0.73 | 0.999 | Cl 47% |
| 5 | 0.53 to 1.12 | 2.73 | 0.63 | 0.998 | Cl 48% |
| 6 | 0.77 to 1.23 | 2.54 | 0.66 | 0.998 | Cl 51% |
| 7 | 0.89 to 1.28 | 2.05 | 0.46 | 0.997 | Cl 52% |
| 8 | 1.06 to 1.34 | 1.96 | 0.43 | 0.997 | Cl 55% |
| 9 | 1.10 to 1.42 | 1.81 | 0.44 | 0.996 | Cl 58% |
| 10 | 1.28 to 1.54 | 1.65 | 0.31 | 0.996 | Cl 60% |
| 11 | 1.42 to 1.68 | 1.50 | 0.30 | 0.995 | Cl 63% |
| 12 | 1.56 to 1.74 | 1.47 | 0.17 | 0.994 | Cl 62% |
| 13 | 1.70 to 1.88 | 1.33 | 0.18 | 0.993 | Cl 59% |
| 14 | 1.76 to 1.92 | 1.30 | 0.18 | 0.993 | Cl 57% |
| 15 | 1.81 to 2.03 | 1.00 | 0.19 | 0.992 | Cl 56% |
| 16 | 1.89 to 2.12 | 1.01 | 0.20 | 0.991 | Cl 60% |
| 17 | 1.95 to 2.17 | 0.95 | 0.18 | 0.991 | Cl 64% |
| 18 | 2.05 to 2.30 | 1.06 | 0.19 | 0.990 | Cl 67% |
| 19 | 2.13 to 2.35 | 1.15 | 0.19 | 0.989 | Cl 69% |
| 20 | 2.21 to 2.41 | 0.99 | 0.22 | 0.989 | Cl 70% |
| 21 | 2.32 to 2.53 | 1.13 | 0.14 | 0.988 | Cl 66% |
| 22 | 2.40 to 2.56 | 1.16 | 0.20 | 0.987 | Cl 68% |
| 23 | 2.46 to 2.66 | 0.84 | 0.14 | 0.986 | Cl 60% |
| 24 | 2.54 to 2.75 | 0.86 | 0.16 | 0.985 | Cl 62% |
| 25 | 2.68 to 2.85 | 0.70 | 0.21 | 0.984 | Cl 64% |
| 26 | 2.75 to 2.92 | 0.47 | 0.18 | 0.983 | Cl 63% |
| 27 | 2.89 to 2.99 | 0.50 | 0.16 | 0.982 | Cl 62% |
| 28 | 2.98 to 3.08 | 0.53 | 0.17 | 0.981 | Cl 65% |
| 29 | 3.06 to 3.20 | 0.44 | 0.12 | 0.979 | Cl 61% |
| 30 | 3.11 to 3.27 | 0.51 | 0.12 | 0.979 | Cl 57% |
| 31 | 3.20 to 3.34 | 0.46 | 0.11 | 0.977 | Cl 64% |
| 32 | 3.29 to 3.40 | 0.44 | 0.11 | 0.976 | Cl 65% |
| 33 | 3.35 to 3.45 | 0.45 | 0.17 | 0.976 | Cl 65% |
| 34 | 3.43 to 3.54 | 0.35 | 0.10 | 0.974 | Cl 61% |
| 35 | 3.51 to 3.61 | 0.36 | 0.11 | 0.974 | Cl 62% |
| 36 | 3.56 to 3.68 | 0.46 | 0.09 | 0.973 | Cl 73% |
| 37 | 3.62 to 3.72 | 0.55 | 0.12 | 0.972 | Cl 75% |
| 38 | 3.71 to 3.80 | 0.37 | 0.07 | 0.970 | Cl 74% |
| 39 | 3.77 to 3.87 | 0.41 | 0.09 | 0.969 | Cl 77% |
| 40 | 3.84 to 3.98 | 0.47 | 0.12 | 0.968 | Cl 76% |
| 41 | 3.89 to 4.09 | 0.44 | 0.11 | 0.967 | Cl 78% |
| 42 | 3.99 to 4.23 | 0.56 | 0.15 | 0.965 | Cl 83% |
| 43 | 4.16 to 4.31 | 0.44 | 0.11 | 0.963 | Cl 81% |
| 44 | 4.28 to 4.44 | 0.45 | 0.17 | 0.960 | Cl 84% |
| 45 | 4.41 to 4.57 | 0.30 | 0.11 | 0.958 | Cl 81% |
| 46 | 4.53 to 4.68 | 0.29 | 0.16 | 0.956 | Cl 85% |
| 47 | 4.92 to 5.08 | 0.71 | 0.18 | 0.948 | Cl 87% |
| 48 | 5.05 to 5.19 | 0.67 | 0.17 | 0.946 | Cl 86% |
| 49 | 5.38 to 5.50 | 0.46 | 0.07 | 0.939 | Cl 82% |
| 50 | 5.46 to 5.56 | 0.41 | 0.06 | 0.938 | Cl 82% |
| 51 | 5.89 to 5.99 | 0.40 | 0.09 | 0.928 | Cl 75% |
| 52 | 5.99 to 6.12 | 0.35 | 0.11 | 0.926 | Cl 67% |
| 53 | 6.04 to 6.19 | 0.63 | 0.15 | 0.925 | Cl 74% |
| 54 | 6.11 to 6.37 | 1.19 | 0.08 | 0.921 | Cl 85% |
| 55 | 6.50 to 6.92 | 1.83 | 0.19 | 0.909 | Li 59% |
| 56 | 6.90 to 7.05 | 1.33 | 0.42 | 0.903 | Li 49% |
| 57 | 7.01 to 7.10 | 0.51 | 0.26 | 0.900 | Pd 42% |
| 58 | 7.07 to 7.20 | 0.70 | 0.32 | 0.899 | Pd 39% |
| 59 | 7.31 to 7.41 | 0.28 | 0.03 | 0.892 | Pd 49% |
| 60 | 7.41 to 7.73 | 1.43 | 0.57 | 0.885 | Li 48% |
| 61 | 7.71 to 7.89 | 0.83 | 0.47 | 0.881 | Cl 41% |
| 62 | 7.99 to 8.33 | 0.27 | 0.35 | 0.868 | Li 48% |
| 63 | 8.22 to 8.50 | 0.16 | 0.21 | 0.863 | Cl 64% |
| 64 | 8.41 to 8.63 | 0.15 | 0.13 | 0.859 | Cl 84% |
| 65 | 8.48 to 8.67 | 0.02 | 0.11 | 0.857 | Cl 84% |
| 66 | 8.52 to 8.82 | 0.05 | 0.11 | 0.855 | Cl 93% |
| 67 | 8.62 to 8.94 | 0.11 | 0.07 | 0.851 | Cl 76% |
| 68 | 8.71 to 8.98 | 0.20 | 0.21 | 0.848 | Cl 66% |
| 69 | 9.27 to 9.57 | 0.24 | 0.02 | 0.832 | Cl 61% |
| 70 | 9.53 to 9.72 | 0.13 | 0.03 | 0.824 | Cl 71% |
| 71 | 9.66 to 9.76 | 0.29 | 0.05 | 0.821 | Cl 58% |
| 72 | 9.73 to 9.84 | 0.28 | 0.06 | 0.818 | Cl 50% |
| 73 | 9.86 to 9.99 | 0.05 | 0.08 | 0.815 | Cl 61% |
| 74 | 9.89 to 10.04 | 0.12 | 0.12 | 0.813 | Cl 63% |
| 75 | 9.94 to 10.15 | 0.17 | 0.06 | 0.810 | Cl 63% |
| 76 | 9.98 to 10.17 | 0.24 | 0.06 | 0.809 | Cl 63% |
| 77 | 10.36 to 10.48 | 0.20 | 0.01 | 0.798 | Cl 75% |
| 78 | 10.50 to 10.68 | 0.13 | 0.02 | 0.791 | Cl 72% |
| 79 | 10.70 to 10.80 | 0.23 | 0.03 | 0.786 | Cl 72% |
| 80 | 10.78 to 10.95 | 0.22 | 0.02 | 0.782 | Cl 70% |
| 81 | 10.92 to 11.10 | 0.17 | 0.02 | 0.777 | Cl 72% |
| 82 | 11.06 to 11.22 | 0.14 | 0.04 | 0.773 | Cl 71% |
| 83 | 11.10 to 11.31 | 0.16 | 0.04 | 0.771 | Cl 70% |
| 84 | 11.15 to 11.43 | 0.13 | 0.03 | 0.768 | Cl 70% |

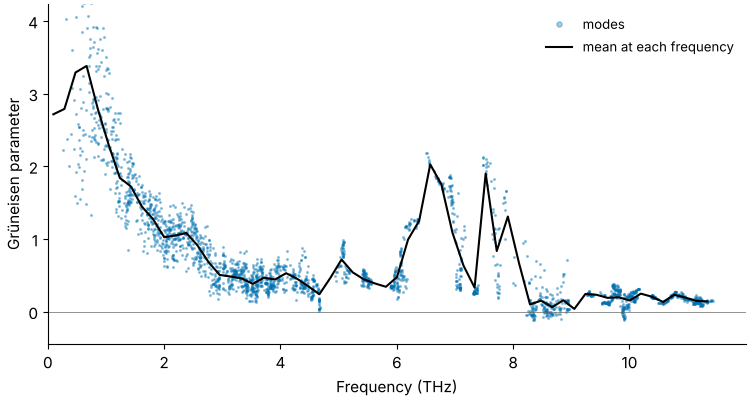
The volume Grüneisen parameters of 2,500 modes of S3 picked at random from the mesh, of which 16 lie outside the plot. A positive one softens as the crystal swells. Modes with a negative one hold 2.4% of the heat capacity at 300 K.

#### Expansion to first order

Warming at a fixed cell builds up a thermal pressure, positive in compression, whose slope with temperature is Σ c·γᵢ/V over the modes, where c is a mode's heat capacity. Letting the cell yield turns that into α = S·Σ c·γ/V. At 300 K, Cv = 2.7768 k per atom and V = 26.462 Å³ per atom, so Cv/V = 1.4488 MPa/K.

| Direction | γ, weighted by heat capacity | Thermal pressure's slope (MPa/K) | α (10⁻⁶/K) |
| --- | --- | --- | --- |
| xx | 0.763 | 1.105 | 38.87 |
| yy | 0.927 | 1.343 | 41.36 |
| zz | 0.782 | 1.133 | 24.66 |
| yz | −0.143 | −0.207 | −14.59 |
| xz | −0.126 | −0.183 | −0.29 |
| xy | 0.028 | 0.041 | 19.24 |

The first three add up to a volume coefficient of 104.9×10⁻⁶/K, and the shears are engineering strains. The tensor's principal values are 21.2, 32.7, 51.0×10⁻⁶/K. Zero-point motion alone swells the static cell by 0.74% in volume. The heat capacity at constant pressure adds T·V·α·C·α, which is 0.0749 k per atom at 300 K.

| T (K) | γ = αBV/Cv | α along a (10⁻⁶/K) | along b | along c | α volume | Volume over the static one (%) | Cp (J/(K mol of atoms)) |
| --- | --- | --- | --- | --- | --- | --- | --- |
| 30 | 1.659 | 23.69 | 20.34 | 13.00 | 50.92 | 0.812 | 4.980 |
| 40 | 1.408 | 27.08 | 25.34 | 15.56 | 61.13 | 0.869 | 7.052 |
| 50 | 1.256 | 29.33 | 29.21 | 17.34 | 68.69 | 0.934 | 8.895 |
| 75 | 1.047 | 32.53 | 35.76 | 20.07 | 81.34 | 1.123 | 12.662 |
| 100 | 0.935 | 34.37 | 39.55 | 21.51 | 89.10 | 1.336 | 15.562 |
| 125 | 0.867 | 35.65 | 41.82 | 22.32 | 94.13 | 1.566 | 17.769 |
| 150 | 0.824 | 36.58 | 43.23 | 22.82 | 97.51 | 1.806 | 19.420 |
| 200 | 0.775 | 37.78 | 44.78 | 23.37 | 101.51 | 2.304 | 21.593 |
| 250 | 0.750 | 38.46 | 45.56 | 23.65 | 103.64 | 2.818 | 22.883 |
| 300 | 0.735 | 38.88 | 46.00 | 23.81 | 104.90 | 3.339 | 23.711 |
| 350 | 0.726 | 39.15 | 46.26 | 23.91 | 105.69 | 3.866 | 24.284 |
| 400 | 0.721 | 39.34 | 46.44 | 23.97 | 106.22 | 4.396 | 24.709 |
| 450 | 0.717 | 39.47 | 46.56 | 24.02 | 106.59 | 4.928 | 25.042 |
| 500 | 0.714 | 39.56 | 46.65 | 24.05 | 106.85 | 5.461 | 25.315 |

Under 30 K the mesh is too coarse for the few modes that count. By 600 K the strain from warming has passed 1.7% in the mean or 3% in one direction, and a theory of first order gives no value.

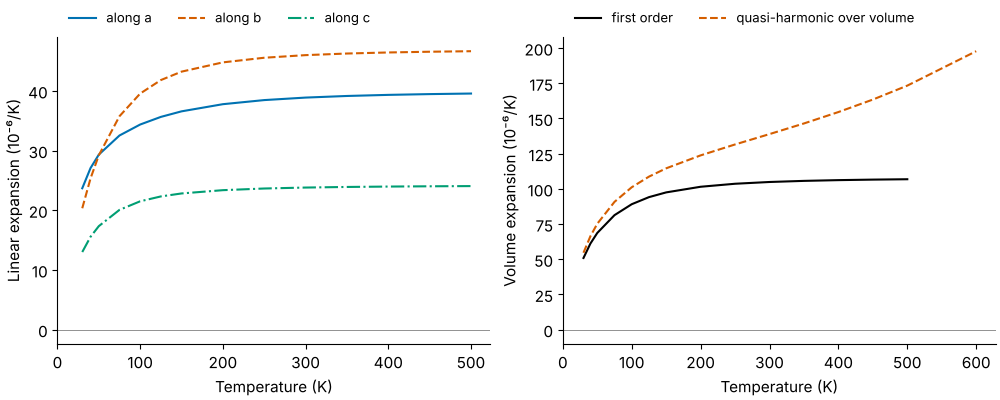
The coefficients of thermal expansion of S3, along the conventional cell's axes to first order (left) and of its volume (right). The first-order curves end before the strain from warming passes 1.7% in the mean or 3% in one direction. The quasi-harmonic curve ends where its least free energy leaves the volumes in the fit, or at 1,000 K.

#### The quasi-harmonic approximation over volume

At each of these volumes the cell's shape and the atoms were relaxed in the static potential, and the phonons were calculated again. Energies are in meV per atom, the static one being measured from the static minimum.

| Change (%) | Volume (Å³/atom) | Static energy | Static pressure (GPa) | Lowest mode (THz) | Mean (THz) | Phonons' free energy at 0 K | 300 K | 600 K | 900 K | In the fit |
| --- | --- | --- | --- | --- | --- | --- | --- | --- | --- | --- |
| −3.5 | 25.536 | 1.14 | 0.419 | 0.11 | 5.328 | 33.05 | −28.24 | −168.77 | −348.84 | yes |
| −2.0 | 25.933 | 0.36 | 0.220 | 0.11 | 5.288 | 32.80 | −29.30 | −170.85 | −351.94 | yes |
| −1.0 | 26.197 | 0.09 | 0.106 | 0.10 | 5.263 | 32.65 | −29.99 | −172.20 | −353.96 | yes |
| 0.0 | 26.462 | 0.00 | 0.000 | 0.10 | 5.243 | 32.53 | −30.55 | −173.28 | −355.57 | yes |
| 1.0 | 26.727 | 0.08 | −0.097 | 0.10 | 5.224 | 32.41 | −31.08 | −174.33 | −357.13 | yes |
| 2.0 | 26.991 | 0.32 | −0.186 | 0.09 | 5.205 | 32.29 | −31.61 | −175.36 | −358.68 | yes |
| 3.5 | 27.388 | 0.93 | −0.306 | 0.08 | 5.178 | 32.12 | −32.41 | −176.93 | −361.02 | yes |
| 5.0 | 27.785 | 1.82 | −0.409 | 0.08 | 5.151 | 31.95 | −33.21 | −178.48 | −363.33 | yes |
| 7.0 | 28.314 | 3.37 | −0.526 | 0.08 | 5.115 | 31.73 | −34.38 | −180.79 | −366.78 | yes |
| 9.5 | 28.976 | 5.79 | −0.642 | 0.05 | 5.078 | 31.50 | −35.83 | −183.64 | −371.05 | yes |

The static energy is fitted by a third-order Birch–Murnaghan curve, which gives the calculated pressures within 0.01 GPa, and the phonons' free energy by a parabola, which misses it at 300 K by at most 0.134 meV per atom. Their sum F is least at the equilibrium volume. There B = V·∂²F/∂V², α = (∂s/∂V)/B with s the entropy, and Cp = Cv + T·V·B·α².

| T (K) | Volume (Å³/atom) | B (GPa) | α volume (10⁻⁶/K) | The same to first order | Cp (J/(K mol of atoms)) |
| --- | --- | --- | --- | --- | --- |
| 0 | 26.6709 | 9.9 | 0.0 | 0.0 | 0.000 |
| 50 | 26.7277 | 9.7 | 75.2 | 68.7 | 8.950 |
| 75 | 26.7836 | 9.5 | 90.8 | 81.3 | 12.724 |
| 100 | 26.8481 | 9.3 | 101.1 | 89.1 | 15.629 |
| 125 | 26.9186 | 9.1 | 108.7 | 94.1 | 17.840 |
| 150 | 26.9943 | 8.9 | 114.6 | 97.5 | 19.495 |
| 200 | 27.1551 | 8.6 | 123.8 | 101.5 | 21.682 |
| 250 | 27.3297 | 8.2 | 131.6 | 103.6 | 22.998 |
| 300 | 27.5146 | 7.8 | 138.9 | 104.9 | 23.867 |
| 350 | 27.7116 | 7.4 | 146.5 | 105.7 | 24.497 |
| 400 | 27.9214 | 6.9 | 154.6 | 106.2 | 24.997 |
| 450 | 28.1441 | 6.5 | 163.4 | 106.6 | 25.428 |
| 500 | 28.3815 | 6.1 | 173.4 | 106.9 | 25.824 |
| 600 | 28.9121 | 5.3 | 197.8 | none | 26.613 |

By 700 K the least free energy has left the volumes in the fit, and no value is given.

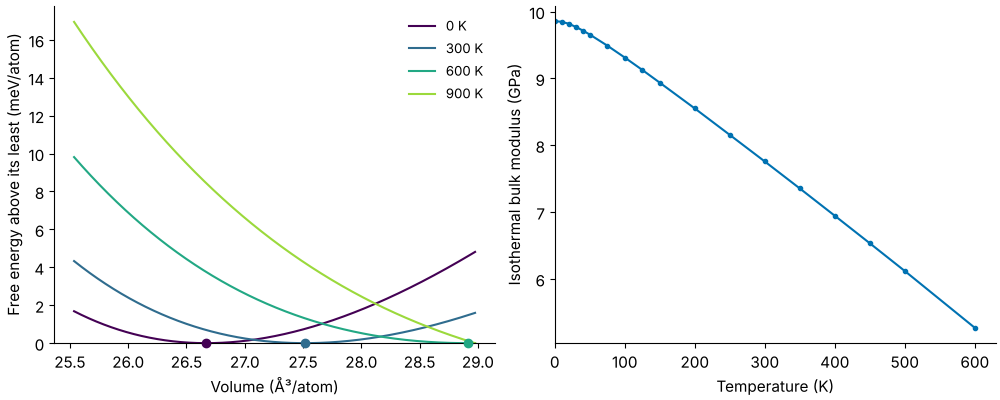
The fitted quasi-harmonic free energy of S3 against volume, each curve measured from its own lowest value, with a dot on each minimum that lies inside the range (left). The bulk modulus is the curvature at the minimum (right).

#### Error bars

The first-order calculation was repeated with a supercell of 784 atoms, a mesh of 8×8×4 and strains of ±1.0%. Its lowest mode is 0.18i THz. At 300 K the two runs give the following.

| Run | α along a (10⁻⁶/K) | along b | along c | α volume | γ = αBV/Cv | Static B (GPa) | Cp (J/(K mol of atoms)) | Entropy (J/(K mol of atoms)) |
| --- | --- | --- | --- | --- | --- | --- | --- | --- |
| Main | 38.88 | 46.00 | 23.81 | 104.90 | 0.74 | 10.16 | 23.71 | 36.74 |
| Repeated | 39.36 | 45.19 | 21.84 | 103.01 | 0.72 | 10.18 | 23.68 | 36.71 |

The fit over volume was repeated without an outer volume.

| Fit | B (GPa) | α volume (10⁻⁶/K) |
| --- | --- | --- |
| All volumes | 7.76 | 138.92 |
| Without the smallest | 7.31 | 146.26 |
| Without the largest | 8.36 | 123.66 |

| Value | Source | Arithmetic | Change |
| --- | --- | --- | --- |
| Volume expansion, first order (10⁻⁶/K) | supercell, mesh and strain | 103.01 − 104.90 | −1.89 |
| Volume expansion, first order (10⁻⁶/K) | the two theories | 138.92 − 104.90 | 34.02 |
| Volume expansion, quasi-harmonic over volume (10⁻⁶/K) | the two theories | 104.90 − 138.92 | −34.02 |
| Volume expansion, quasi-harmonic over volume (10⁻⁶/K) | the fit's range | 123.66 − 138.92 | −15.26 |
| Grüneisen parameter, αBV/Cv | supercell, mesh and strain | 0.72 − 0.74 | −0.02 |
| Grüneisen parameter, αBV/Cv | the two theories | 34.02 × 0.0070, which is BV/Cv in 10⁶ K | 0.24 |
| Cp (J/(K mol of atoms)) | supercell, mesh and strain | 23.68 − 23.71 | −0.03 |
| Cp (J/(K mol of atoms)) | the expansion's bar | 2 × 34.07/104.90 × 0.62, which is Cp − Cv | 0.40 |
| Vibrational entropy (J/(K mol of atoms)) | supercell, mesh and strain | 36.71 − 36.74 | −0.03 |
| Static bulk modulus (GPa) | supercell, mesh and strain | 10.18 − 10.16 | 0.02 |
| Bulk modulus, quasi-harmonic over volume (GPa) | the fit's range | 8.36 − 7.76 | 0.60 |

A value's bar is the root of the sum of the squares of its changes, and at least one in the last place that is printed.

### The polymorph's values

| At 300 K | Value | Error bar | The bar covers |
| --- | --- | --- | --- |
| Volume expansion, first order (10⁻⁶/K) | 104.9 | ±34.1 | supercell, mesh and strain; the two theories |
| Volume expansion, quasi-harmonic over volume (10⁻⁶/K) | 138.9 | ±37.3 | the two theories; the fit's range |
| Grüneisen parameter, αBV/Cv | 0.74 | ±0.24 | supercell, mesh and strain; the two theories |
| Cp (J/(K mol of atoms)) | 23.71 | ±0.40 | supercell, mesh and strain; the expansion's bar |
| Vibrational entropy (J/(K mol of atoms)) | 36.74 | ±0.03 | supercell, mesh and strain |
| Static bulk modulus (GPa) | 10.2 | ±0.1 | supercell, mesh and strain |
| Bulk modulus, quasi-harmonic over volume (GPa) | 7.8 | ±0.6 | the fit's range |
| Cp (J/(g K)) | 0.428 | ±0.007 | supercell, mesh and strain; the expansion's bar |
| Debye temperature of the hot limit, from the mean square frequency (K) | 384 | not calculated | nothing |

The linear expansion of S3 at 300 K, to first order and in 10⁻⁶/K, is:

| Run | Along a | Along b | Along c | Least principal value | Middle | Greatest |
| --- | --- | --- | --- | --- | --- | --- |
| Main | 38.9 | 46.0 | 23.8 | 21.2 | 32.7 | 51.0 |
| Repeated with other settings | 39.4 | 45.2 | 21.8 | 17.4 | 34.8 | 50.8 |

As a test, six supercells were drawn from the harmonic phonons' own distribution of displacements, with zero-point motion. This is the rms force that the harmonic constants miss in them, as a share of the whole, at the first of 100, 300 and 600 K where it passes 40%. The test's supercell is smaller than the phonons', and has harmonic constants of its own. A large share need not shift an element's mean frequency much.

| T (K) | All atoms of S3 | Li | Cl | Pd | Sn |
| --- | --- | --- | --- | --- | --- |
| 100 | 20% | 41% | 22% | 14% | 18% |
| 600 | 48% | 76% | 52% | 31% | 44% |

No bar covers anharmonicity beyond the quasi-harmonic level or the functional's error. In S3 48% of the rms force at 600 K isn't harmonic, so its values at that temperature and above are rough. For Li in S3 41% of the rms force isn't harmonic at 100 K, so that element's motion is rough from there. No separate long-range electric term is added to the phonons, so the splitting of longitudinal from transverse optical modes is missing at Γ and rough near it. Values above room temperature assume that the phase survives.

The route over volume fits a parabola to the phonons' free energy and entropy. On the same volumes, other polynomials give:

| T (K) | Fit | Volume expansion (10⁻⁶/K) | Bulk modulus (GPa) |
| --- | --- | --- | --- |
| 400 | Parabola, as above | 154.6 | 6.9 |
| 400 | Cubic | 190.1 | 5.4 |
| 400 | Quartic | 221.1 | 5.0 |

So these quasi-harmonic values hang on the fit's order, which no bar covers. The higher orders also follow the noise more, so they don't replace the parabola's.

## Thermal conductivity of the lattice of polymorph S3

The phonons here are calculated in the learned interatomic potential that was used for the structure search.

Phonons carry heat in two ways. Each mode travels as a particle until it is scattered, which gives κ = Σ c·v·v·τ/V from its heat capacity c, group velocity v and lifetime τ. Where branches lie closer together than their widths, heat also passes between them like a wave. That second part, the coherence, comes from the terms of the Green–Kubo formula that join two different branches at one wave vector, each weighted by a Lorentzian of their difference in frequency with the sum of their widths. It is negligible in simple crystals, but its share grows with temperature, and it can dominate in large or soft cells. Both need the modes' widths, and so the cubic part of the energy.

### Polymorph S3

The structure (28 atoms in the primitive cell) is at rest in the potential, and its harmonic constants come from a supercell of 1512 atoms.

#### How anharmonic it is

Six supercells were drawn at each temperature from the harmonic phonons' own distribution of displacements, with zero-point motion and without modes under 0.3 THz. The measure is the rms of the force that the harmonic constants miss, over the rms of the whole force. The test's supercell is smaller than the phonons', and has harmonic constants of its own. Perturbation theory is taken here to be rough where that passes 0.4.

| T (K) | All atoms | Li | Cl | Pd | Sn |
| --- | --- | --- | --- | --- | --- |
| 100 | 0.199 | 0.410 | 0.217 | 0.143 | 0.185 |
| 300 | 0.338 | 0.574 | 0.364 | 0.237 | 0.305 |
| 600 | 0.479 | 0.760 | 0.515 | 0.310 | 0.439 |

#### Third-order force constants

Each atom of the primitive cell was moved by ±0.03 Å along each axis, together with each atom within 6.51 Å of it, in a supercell of 168 atoms. That took 44,928 supercells. From the force F on a third atom, Φ = −[F(+,+) − F(+,−) − F(−,+) + F(−,−)]/(4h²), where h is the step. The constants were kept for the 27,436 ordered sets of three atoms, the first in the primitive cell, that all lie within that range of one another. They should not depend on the order of the three, and averaging over the orders changed them by 1.06%. They should also sum to zero over any one atom, since moving the whole crystal costs nothing. The cut-off breaks that rule slightly, and restoring it changed them by 0.73%.

#### Widths

A mode decays into two others, or merges with one, at a rate given by the golden rule, and its width is that rate over 2π. The sum runs over a mesh of 192 wave vectors, of which 98 are distinct, with tetrahedra for the conservation of energy. Natural isotopes add a width that doesn't depend on temperature. Widths here are full widths in THz, and a lifetime is τ = 1/(2π × width). These are the optical modes at Γ. The rule fails for a mode that is wider than its frequency, and overstates the isotopes' width in a flat branch. No separate long-range electric term is added to the phonons, so the splitting of longitudinal from transverse optical modes is missing at Γ and rough near it.

| Mode | THz | Width at 100 K | 300 K | 600 K | From isotopes | Lifetime at 300 K (ps) |
| --- | --- | --- | --- | --- | --- | --- |
| 4 | 0.42 | 0.0059 | 0.0192 | 0.0388 | 0.0000 | 8.29 |
| 5 | 0.58 | 0.0059 | 0.0193 | 0.0391 | 0.0000 | 8.22 |
| 6 | 0.78 | 0.0144 | 0.0453 | 0.0910 | 0.0001 | 3.51 |
| 7 | 0.96 | 0.0208 | 0.0672 | 0.1357 | 0.0002 | 2.36 |
| 8 | 1.07 | 0.0225 | 0.0721 | 0.1456 | 0.0003 | 2.20 |
| 9 | 1.17 | 0.0217 | 0.0716 | 0.1454 | 0.0004 | 2.21 |
| 10 | 1.28 | 0.0192 | 0.0636 | 0.1291 | 0.0002 | 2.49 |
| 11 | 1.42 | 0.0225 | 0.0726 | 0.1466 | 0.0019 | 2.13 |
| 12 | 1.57 | 0.0279 | 0.0918 | 0.1856 | 0.0005 | 1.73 |
| 13 | 1.70 | 0.0333 | 0.1057 | 0.2130 | 0.0005 | 1.50 |
| 14 | 1.84 | 0.0320 | 0.1021 | 0.2057 | 0.0018 | 1.53 |
| 15 | 2.03 | 0.0329 | 0.1050 | 0.2116 | 0.0007 | 1.51 |
| 16 | 2.10 | 0.0259 | 0.0812 | 0.1633 | 0.0016 | 1.92 |
| 17 | 2.18 | 0.0261 | 0.0837 | 0.1688 | 0.0010 | 1.88 |
| 18 | 2.21 | 0.0340 | 0.1113 | 0.2251 | 0.0015 | 1.41 |
| 19 | 2.34 | 0.0433 | 0.1429 | 0.2895 | 0.0026 | 1.09 |
| 20 | 2.37 | 0.0288 | 0.0979 | 0.1987 | 0.0035 | 1.57 |
| 21 | 2.50 | 0.0332 | 0.1068 | 0.2155 | 0.0034 | 1.44 |
| 22 | 2.56 | 0.0635 | 0.2186 | 0.4447 | 0.0015 | 0.723 |
| 23 | 2.61 | 0.0361 | 0.1147 | 0.2311 | 0.0017 | 1.37 |
| 24 | 2.66 | 0.0592 | 0.1922 | 0.3882 | 0.0011 | 0.824 |
| 25 | 2.83 | 0.0914 | 0.3187 | 0.6499 | 0.0041 | 0.493 |
| 26 | 2.88 | 0.0443 | 0.1440 | 0.2912 | 0.0048 | 1.07 |
| 27 | 2.94 | 0.0357 | 0.1136 | 0.2290 | 0.0076 | 1.31 |
| 28 | 3.01 | 0.0879 | 0.2977 | 0.6045 | 0.0021 | 0.531 |
| 29 | 3.09 | 0.0309 | 0.0997 | 0.2014 | 0.0010 | 1.58 |
| 30 | 3.14 | 0.0359 | 0.1218 | 0.2476 | 0.0022 | 1.28 |
| 31 | 3.23 | 0.0391 | 0.1245 | 0.2510 | 0.0024 | 1.25 |
| 32 | 3.33 | 0.0316 | 0.1020 | 0.2059 | 0.0030 | 1.52 |
| 33 | 3.42 | 0.0285 | 0.0913 | 0.1844 | 0.0072 | 1.62 |
| 34 | 3.49 | 0.0235 | 0.0793 | 0.1610 | 0.0096 | 1.79 |
| 35 | 3.58 | 0.0360 | 0.1125 | 0.2265 | 0.0078 | 1.32 |
| 36 | 3.61 | 0.0245 | 0.0781 | 0.1575 | 0.0025 | 1.97 |
| 37 | 3.70 | 0.0327 | 0.1082 | 0.2191 | 0.0053 | 1.40 |
| 38 | 3.75 | 0.0434 | 0.1449 | 0.2938 | 0.0043 | 1.07 |
| 39 | 3.78 | 0.0413 | 0.1453 | 0.2968 | 0.0053 | 1.06 |
| 40 | 3.85 | 0.0388 | 0.1248 | 0.2519 | 0.0041 | 1.24 |
| 41 | 3.89 | 0.0320 | 0.1062 | 0.2153 | 0.0162 | 1.30 |
| 42 | 4.05 | 0.0365 | 0.1144 | 0.2302 | 0.0090 | 1.29 |
| 43 | 4.16 | 0.0415 | 0.1361 | 0.2756 | 0.0012 | 1.16 |
| 44 | 4.41 | 0.0568 | 0.1863 | 0.3775 | 0.0177 | 0.780 |
| 45 | 4.52 | 0.0433 | 0.1359 | 0.2737 | 0.0040 | 1.14 |
| 46 | 4.66 | 0.0480 | 0.1532 | 0.3097 | 0.0477 | 0.792 |
| 47 | 5.06 | 0.1053 | 0.3239 | 0.6510 | 0.0327 | 0.446 |
| 48 | 5.09 | 0.1981 | 0.5926 | 1.1871 | 0.0421 | 0.251 |
| 49 | 5.44 | 0.0589 | 0.1910 | 0.3861 | 0.0402 | 0.688 |
| 50 | 5.53 | 0.0514 | 0.1711 | 0.3468 | 0.0364 | 0.767 |
| 51 | 5.95 | 0.0693 | 0.2108 | 0.4233 | 0.1803 | 0.407 |
| 52 | 6.07 | 0.0768 | 0.2270 | 0.4542 | 0.1020 | 0.484 |
| 53 | 6.16 | 0.0629 | 0.1937 | 0.3894 | 0.0081 | 0.789 |
| 54 | 6.35 | 0.1090 | 0.3357 | 0.6747 | 0.1088 | 0.358 |
| 55 | 6.50 | 0.4624 | 1.3518 | 2.7020 | 0.0000 | 0.118 |
| 56 | 7.00 | 0.0555 | 0.1712 | 0.3443 | 0.0193 | 0.836 |
| 57 | 7.05 | 0.1989 | 0.6189 | 1.2447 | 0.1314 | 0.212 |
| 58 | 7.11 | 0.1428 | 0.4407 | 0.8855 | 0.0655 | 0.314 |
| 59 | 7.38 | 0.1080 | 0.3146 | 0.6281 | 0.0819 | 0.401 |
| 60 | 7.66 | 0.3838 | 1.1100 | 2.2135 | 0.2223 | 0.119 |
| 61 | 7.73 | 0.1296 | 0.3948 | 0.7927 | 0.0967 | 0.324 |
| 62 | 8.00 | 0.2906 | 0.8977 | 1.8045 | 0.0232 | 0.173 |
| 63 | 8.21 | 0.1903 | 0.5875 | 1.1809 | 0.1186 | 0.225 |
| 64 | 8.43 | 0.0276 | 0.0829 | 0.1662 | 0.1124 | 0.815 |
| 65 | 8.52 | 0.0548 | 0.1672 | 0.3358 | 0.0893 | 0.621 |
| 66 | 8.56 | 0.0156 | 0.0482 | 0.0969 | 0.1177 | 0.960 |
| 67 | 8.62 | 0.0569 | 0.1617 | 0.3220 | 0.0157 | 0.897 |
| 68 | 8.79 | 0.3097 | 0.8789 | 1.7493 | 0.1746 | 0.151 |
| 69 | 9.26 | 0.3231 | 0.8494 | 1.6731 | 0.0000 | 0.187 |
| 70 | 9.53 | 0.0326 | 0.0843 | 0.1658 | 0.0935 | 0.895 |
| 71 | 9.74 | 0.0747 | 0.2076 | 0.4121 | 0.3831 | 0.269 |
| 72 | 9.83 | 0.1140 | 0.3112 | 0.6164 | 0.1788 | 0.325 |
| 73 | 9.86 | 0.2526 | 0.6787 | 1.3418 | 0.0006 | 0.234 |
| 74 | 9.90 | 0.0552 | 0.1465 | 0.2889 | 0.1186 | 0.600 |
| 75 | 10.08 | 0.0285 | 0.0722 | 0.1416 | 0.1502 | 0.716 |
| 76 | 10.10 | 0.0366 | 0.0914 | 0.1789 | 0.1924 | 0.561 |
| 77 | 10.41 | 0.0349 | 0.0895 | 0.1757 | 0.3657 | 0.350 |
| 78 | 10.63 | 0.0642 | 0.1534 | 0.2985 | 0.1772 | 0.481 |
| 79 | 10.70 | 0.1124 | 0.2808 | 0.5491 | 0.0920 | 0.427 |
| 80 | 10.79 | 0.0741 | 0.1939 | 0.3815 | 0.0703 | 0.602 |
| 81 | 10.94 | 0.0308 | 0.0741 | 0.1441 | 0.1323 | 0.771 |
| 82 | 11.07 | 0.0147 | 0.0356 | 0.0694 | 0.1035 | 1.14 |
| 83 | 11.18 | 0.0488 | 0.1186 | 0.2310 | 0.1333 | 0.632 |
| 84 | 11.30 | 0.0455 | 0.1061 | 0.2054 | 0.0694 | 0.907 |

Over the whole mesh at 300 K, with the branches numbered by frequency and the means weighted by heat capacity:

| Branch | Mean THz | Heat capacity (kJ/(m³ K)) | Mean speed (km/s) | Mean width (THz) | Particle conductivity (mW/(m K)) |
| --- | --- | --- | --- | --- | --- |
| 1 | 0.52 | 18.5 | 0.656 | 0.0333 | 30.6 |
| 2 | 0.64 | 18.5 | 0.728 | 0.0347 | 40.7 |
| 3 | 0.72 | 18.5 | 0.600 | 0.0379 | 22.6 |
| 4 | 0.80 | 18.6 | 0.723 | 0.0365 | 18.9 |
| 5 | 0.90 | 18.6 | 0.656 | 0.0425 | 18.9 |
| 6 | 1.02 | 18.6 | 0.553 | 0.0557 | 8.3 |
| 7 | 1.12 | 18.6 | 0.470 | 0.0669 | 4.3 |
| 8 | 1.23 | 18.6 | 0.370 | 0.0825 | 2.0 |
| 9 | 1.31 | 18.6 | 0.396 | 0.0812 | 2.8 |
| 10 | 1.42 | 18.6 | 0.330 | 0.0897 | 1.8 |
| 11 | 1.56 | 18.5 | 0.365 | 0.0878 | 1.8 |
| 12 | 1.66 | 18.5 | 0.272 | 0.0936 | 1.1 |
| 13 | 1.76 | 18.5 | 0.254 | 0.0940 | 0.8 |
| 14 | 1.84 | 18.5 | 0.237 | 0.0973 | 0.7 |
| 15 | 1.92 | 18.5 | 0.315 | 0.0945 | 1.2 |
| 16 | 2.01 | 18.5 | 0.331 | 0.1026 | 1.2 |
| 17 | 2.08 | 18.5 | 0.299 | 0.1028 | 1.1 |
| 18 | 2.15 | 18.5 | 0.312 | 0.1073 | 1.1 |
| 19 | 2.23 | 18.4 | 0.289 | 0.1122 | 0.9 |
| 20 | 2.31 | 18.4 | 0.263 | 0.1085 | 0.8 |
| 21 | 2.41 | 18.4 | 0.242 | 0.1404 | 0.5 |
| 22 | 2.48 | 18.4 | 0.193 | 0.1317 | 0.3 |
| 23 | 2.56 | 18.4 | 0.284 | 0.1270 | 0.7 |
| 24 | 2.65 | 18.4 | 0.315 | 0.1576 | 0.8 |
| 25 | 2.77 | 18.3 | 0.210 | 0.1574 | 0.4 |
| 26 | 2.85 | 18.3 | 0.242 | 0.1217 | 0.6 |
| 27 | 2.94 | 18.3 | 0.166 | 0.1301 | 0.3 |
| 28 | 3.03 | 18.3 | 0.201 | 0.1217 | 0.4 |
| 29 | 3.12 | 18.3 | 0.217 | 0.0999 | 0.6 |
| 30 | 3.19 | 18.2 | 0.239 | 0.1179 | 0.6 |
| 31 | 3.27 | 18.2 | 0.234 | 0.1137 | 0.6 |
| 32 | 3.35 | 18.2 | 0.188 | 0.1211 | 0.3 |
| 33 | 3.41 | 18.2 | 0.170 | 0.1228 | 0.3 |
| 34 | 3.49 | 18.2 | 0.149 | 0.1011 | 0.3 |
| 35 | 3.55 | 18.1 | 0.155 | 0.1060 | 0.3 |
| 36 | 3.60 | 18.1 | 0.174 | 0.1367 | 0.3 |
| 37 | 3.67 | 18.1 | 0.129 | 0.1645 | 0.1 |
| 38 | 3.76 | 18.1 | 0.140 | 0.1176 | 0.2 |
| 39 | 3.82 | 18.1 | 0.145 | 0.1364 | 0.2 |
| 40 | 3.91 | 18.0 | 0.196 | 0.2073 | 0.3 |
| 41 | 3.99 | 18.0 | 0.264 | 0.1455 | 0.6 |
| 42 | 4.11 | 18.0 | 0.276 | 0.1540 | 0.6 |
| 43 | 4.23 | 17.9 | 0.193 | 0.1759 | 0.2 |
| 44 | 4.37 | 17.9 | 0.210 | 0.1853 | 0.3 |
| 45 | 4.51 | 17.8 | 0.207 | 0.1808 | 0.3 |
| 46 | 4.62 | 17.8 | 0.182 | 0.1891 | 0.2 |
| 47 | 5.03 | 17.7 | 0.192 | 0.4658 | 0.2 |
| 48 | 5.11 | 17.6 | 0.186 | 0.4049 | 0.2 |
| 49 | 5.43 | 17.5 | 0.153 | 0.2768 | 0.1 |
| 50 | 5.51 | 17.5 | 0.155 | 0.2444 | 0.1 |
| 51 | 5.94 | 17.3 | 0.128 | 0.3007 | 0.1 |
| 52 | 6.02 | 17.3 | 0.130 | 0.3317 | 0.1 |
| 53 | 6.08 | 17.2 | 0.130 | 0.4786 | 0.1 |
| 54 | 6.24 | 17.2 | 0.378 | 0.3987 | 0.4 |
| 55 | 6.71 | 16.9 | 0.497 | 1.2456 | 0.2 |
| 56 | 6.96 | 16.8 | 0.178 | 0.6444 | 0.1 |
| 57 | 7.05 | 16.8 | 0.116 | 0.3138 | 0.0 |
| 58 | 7.10 | 16.8 | 0.122 | 0.4403 | 0.0 |
| 59 | 7.35 | 16.6 | 0.107 | 0.3655 | 0.0 |
| 60 | 7.61 | 16.5 | 0.313 | 1.0451 | 0.1 |
| 61 | 7.77 | 16.4 | 0.221 | 0.7390 | 0.1 |
| 62 | 8.21 | 16.2 | 0.460 | 1.1319 | 0.2 |
| 63 | 8.36 | 16.1 | 0.387 | 0.7695 | 0.3 |
| 64 | 8.51 | 16.0 | 0.281 | 0.4129 | 0.2 |
| 65 | 8.58 | 16.0 | 0.228 | 0.4367 | 0.1 |
| 66 | 8.65 | 15.9 | 0.339 | 0.2691 | 0.6 |
| 67 | 8.78 | 15.9 | 0.398 | 0.5514 | 0.4 |
| 68 | 8.86 | 15.8 | 0.361 | 0.9100 | 0.2 |
| 69 | 9.36 | 15.5 | 0.327 | 0.9378 | 0.2 |
| 70 | 9.61 | 15.4 | 0.208 | 0.3081 | 0.2 |
| 71 | 9.72 | 15.3 | 0.099 | 0.6994 | 0.0 |
| 72 | 9.80 | 15.2 | 0.120 | 0.6927 | 0.0 |
| 73 | 9.90 | 15.2 | 0.150 | 0.2908 | 0.1 |
| 74 | 9.95 | 15.2 | 0.209 | 0.3105 | 0.2 |
| 75 | 10.05 | 15.1 | 0.220 | 0.1855 | 0.3 |
| 76 | 10.09 | 15.1 | 0.226 | 0.2313 | 0.2 |
| 77 | 10.40 | 14.9 | 0.129 | 0.9187 | 0.1 |
| 78 | 10.60 | 14.7 | 0.192 | 0.3858 | 0.1 |
| 79 | 10.75 | 14.6 | 0.118 | 0.5195 | 0.0 |
| 80 | 10.88 | 14.6 | 0.226 | 0.4386 | 0.1 |
| 81 | 11.01 | 14.5 | 0.227 | 0.2735 | 0.2 |
| 82 | 11.13 | 14.4 | 0.213 | 0.3364 | 0.1 |
| 83 | 11.20 | 14.4 | 0.261 | 0.3072 | 0.2 |
| 84 | 11.27 | 14.3 | 0.305 | 0.2393 | 0.4 |

The heat capacity comes to 1.45 MJ/(m³ K), and the last column to 0.179 W/(m K). The mean mode moves at 0.27 km/s and has a width of 0.28 THz, against a mean spacing between branches of 11.43/84 = 0.14 THz. Weighted by the particle conductivity, the median speed is 0.98 km/s, the median lifetime 6.0 ps and the median mean free path 6.1 nm.

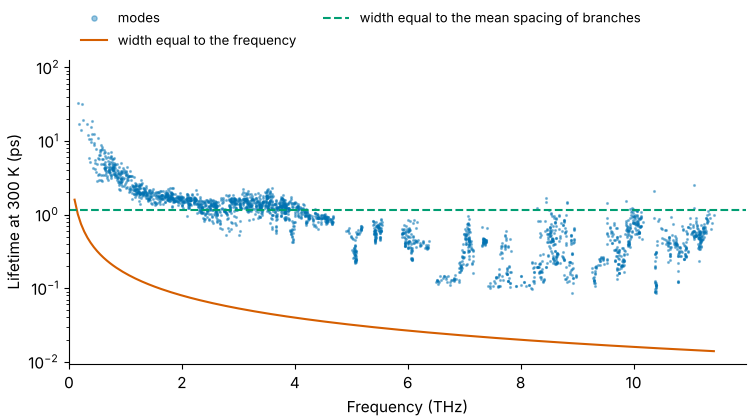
The lifetimes at 300 K of 2,500 modes of S3, picked at random from the mesh's distinct wave vectors. Modes below the dashed line overlap their neighbours, as do some above it where branches crowd. Below the solid line a mode would hardly oscillate, and none of those drawn lies there.

#### The conductivity

Conductivities are in W/(m K). x, y and z are the Cartesian axes in which the conventional cell's unit vectors are a = (1.000, 0.001, 0.000), b = (0.258, 0.966, 0.000), c = (0.018, 0.065, 0.998).

| T (K) | xx | yy | zz | yz | xz | xy | Mean as particles | Mean between branches | Mean in total | Width ÷ frequency, capped at 100%, mean by heat capacity |
| --- | --- | --- | --- | --- | --- | --- | --- | --- | --- | --- |
| 50 | 0.838 | 2.117 | 0.773 | −0.064 | −0.143 | 0.272 | 1.212 | 0.031 | 1.243 | 0.7% |
| 100 | 0.433 | 1.034 | 0.424 | −0.031 | −0.066 | 0.127 | 0.555 | 0.075 | 0.631 | 1.5% |
| 150 | 0.328 | 0.737 | 0.338 | −0.022 | −0.046 | 0.087 | 0.361 | 0.107 | 0.468 | 2.3% |
| 200 | 0.285 | 0.603 | 0.304 | −0.017 | −0.038 | 0.069 | 0.268 | 0.129 | 0.398 | 3.1% |
| 300 | 0.250 | 0.481 | 0.279 | −0.013 | −0.031 | 0.052 | 0.179 | 0.158 | 0.337 | 4.6% |
| 400 | 0.240 | 0.426 | 0.273 | −0.011 | −0.029 | 0.045 | 0.134 | 0.179 | 0.313 | 6.2% |
| 500 | 0.237 | 0.396 | 0.272 | −0.010 | −0.027 | 0.040 | 0.108 | 0.194 | 0.302 | 7.7% |
| 600 | 0.239 | 0.379 | 0.274 | −0.008 | −0.027 | 0.037 | 0.090 | 0.208 | 0.298 | 9.3% |
| 750 | 0.246 | 0.365 | 0.280 | −0.007 | −0.026 | 0.034 | 0.072 | 0.225 | 0.297 | 11.6% |
| 900 | 0.254 | 0.359 | 0.286 | −0.006 | −0.026 | 0.032 | 0.060 | 0.239 | 0.300 | 13.9% |

At 300 K the principal values are 0.225, 0.292 and 0.494, and the terms between branches give 47% of the mean. From 300 to 600 K the mean goes as T to the power −0.18, where particles with a classical heat capacity would give −1. The value at 50 K hangs on few modes, and is the least sure.

With the heat capacity C, the mean conductivity gives the diffusivity κ/C, which sets how fast a change of temperature spreads, and the effusivity √(κC), which sets how much heat a surface takes up.

| T (K) | κ (W/(m K)) | C (MJ/(m³ K)) | Diffusivity (mm²/s) | Effusivity (W √s/(m² K)) |
| --- | --- | --- | --- | --- |
| 100 | 0.631 | 0.967 | 0.652 | 780 |
| 300 | 0.337 | 1.45 | 0.233 | 700 |
| 600 | 0.298 | 1.53 | 0.194 | 680 |

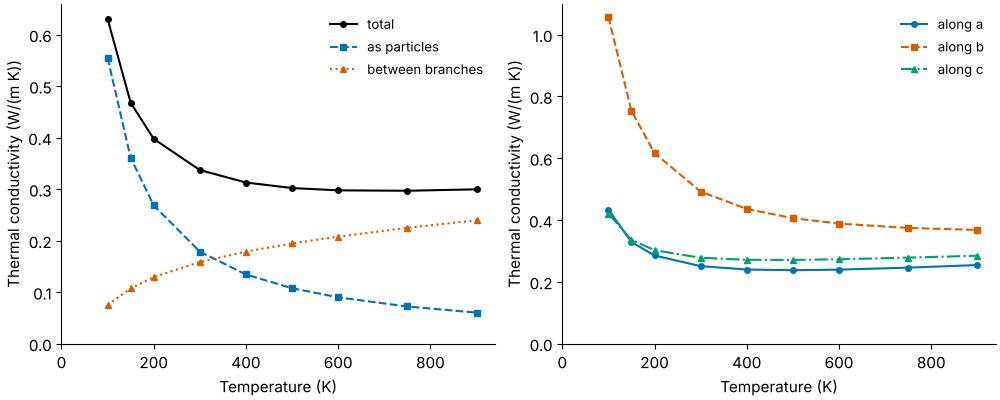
The lattice's thermal conductivity of S3, from the first run (on a mesh, with Lorentzian lines), as the mean over directions with its two parts (left), and in total along the conventional cell's axes (right).

#### Which phonons carry it

| Frequency (THz) | Particle conductivity at 300 K (mW/(m K)) |
| --- | --- |
| 0.00 to 0.57 | 80.1 |
| 0.57 to 1.14 | 62.4 |
| 1.14 to 1.71 | 11.3 |
| 1.71 to 2.28 | 7.2 |
| 2.28 to 2.86 | 3.8 |
| 2.86 to 3.43 | 3.2 |
| 3.43 to 4.00 | 2.1 |
| 4.00 to 4.57 | 1.7 |
| 4.57 to 5.14 | 0.5 |
| 5.14 to 5.71 | 0.3 |
| 5.71 to 6.28 | 0.5 |
| 6.28 to 6.85 | 0.3 |
| 6.85 to 7.43 | 0.2 |
| 7.43 to 8.00 | 0.2 |
| 8.00 to 8.57 | 0.9 |
| 8.57 to 9.14 | 1.3 |
| 9.14 to 9.71 | 0.3 |
| 9.71 to 10.28 | 0.8 |
| 10.28 to 10.85 | 0.3 |
| 10.85 to 11.42 | 1.1 |

| Mean free path up to (nm) | Share of the particle conductivity |
| --- | --- |
| 0.060 | 0.2% |
| 0.12 | 1.1% |
| 0.24 | 3.5% |
| 0.48 | 9.1% |
| 0.96 | 16.5% |
| 1.9 | 24.4% |
| 3.9 | 38.9% |
| 7.7 | 55.0% |
| 15 | 73.9% |
| 31 | 95.6% |

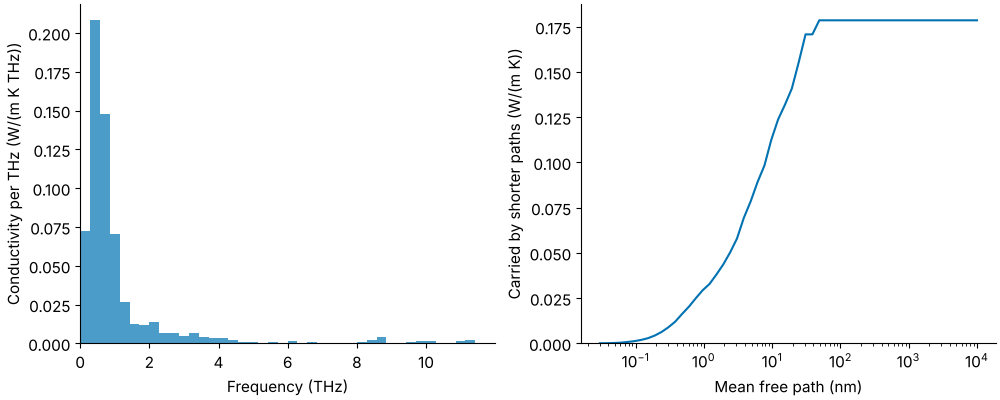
Which phonons of S3 carry the particle part of the conductivity at 300 K, by frequency (left) and accumulated over mean free path (right). Half of it comes from under 0.6 THz, and half from paths shorter than 6.1 nm.

Walls a distance L apart add a rate of about v/L to each mode. This is the mean conductivity with them, taking the terms between branches as unchanged, beside that of an isotopically pure crystal.

| T (K) | Large crystal | L = 10 nm | L = 30 nm | L = 100 nm | L = 1,000 nm | No isotopes |
| --- | --- | --- | --- | --- | --- | --- |
| 100 | 0.631 | 0.284 | 0.394 | 0.506 | 0.611 | 0.642 |
| 300 | 0.337 | 0.267 | 0.299 | 0.321 | 0.335 | 0.342 |
| 600 | 0.298 | 0.273 | 0.286 | 0.293 | 0.297 | 0.299 |

#### Convergence

At 300 K, as means over directions in W/(m K):

| Run | Wave vectors | Range of the constants (Å) | As particles | Between branches | Total |
| --- | --- | --- | --- | --- | --- |
| Main | 192 | 6.51 | 0.179 | 0.158 | 0.337 |
| Coarser mesh | 84 | 6.51 | 0.156 | 0.162 | 0.318 |
| Coarser mesh and shorter range | 84 | 5.34 | 0.131 | 0.166 | 0.297 |

The runs' differences give an error bar on the mean at 300 K. Where the finer mesh gives more, what a mesh misses is taken to go as its spacing.

| Source | Arithmetic | Change (W/(m K)) |
| --- | --- | --- |
| Mesh, carried on to an endless one | (0.337 − 0.318)/(∛(192/84) − 1) | 0.060 |
| Range of the constants | 0.297 − 0.318 | −0.021 |

The root of the sum of their squares is 0.064 W/(m K).

A finite mesh misses the longest sound waves, and relaxation times treat collisions that keep the crystal momentum as if they resisted the flow. Both tend to make the value too low, and leaving out four-phonon scattering and defects makes it too high.

### The polymorph's values

At 300 K the mean is 0.34 ± 0.06 W/(m K). That bar is the mean's alone, and covers the mesh and the range of the third-order constants, but those constants weren't tested against DFT for S3. It doesn't cover the harmonic supercell's size, four-phonon scattering, the shift of frequencies with temperature or defects, which may matter more.

At 300 K S3 conducts 0.251, 0.492 and 0.278 W/(m K) along its conventional axes a, b and c. Half of its particle part comes from mean free paths under 6.1 nm, and grains of 30 nm would bring the mean down to 0.299 W/(m K).

In S3 48% of the rms force at 600 K isn't harmonic, so its values at that temperature and above are rough. For Li in S3 41% of the rms force isn't harmonic at 100 K, so that element's motion is rough from there. No separate long-range electric term is added to the phonons, so the splitting of longitudinal from transverse optical modes is missing at Γ and rough near it. The values are for a perfect crystal, and assume that the phase survives at each temperature.

The terms between branches here have Lorentzian lines, which overstate the pairs of modes that lie far apart in frequency. A rough test took the modes as damped oscillators instead, with 16 wave vectors, a small supercell and the widths found before. At 300 K it lowers the mean conductivity of S3 by 7%, or 12% in the worst direction. So the values with Lorentzians are probably too high by about that much, which their bars don't cover.

Further known sources of error: the Lorentzian lines, which overstate the terms between branches.

## Powder patterns and thermal motion of polymorph S3

DFT here is VASP in r²SCAN+rVV10.

The phonons here are calculated in the learned interatomic potential that was used for the structure search.

A powder pattern is how a laboratory would recognise the phase. The lines' places follow from the cell by Bragg's law, λ = 2d sin θ, and their strengths from the structure factor F = Σ f·exp(−2π² g·U·g)·exp(2πi g·r), summed over the atoms. Here g is the reciprocal vector of length 1/d, r an atom's place, U its tensor of mean square displacements, and f its scattering strength. For X-rays f starts at the atomic number and falls with sin θ/λ, and for neutrons it's a fixed length, which doesn't grow with the atomic number. Both come from standard tables for neutral, natural atoms. The wavelength is set to λ = 1.5406 Å (copper Kα₁) throughout.

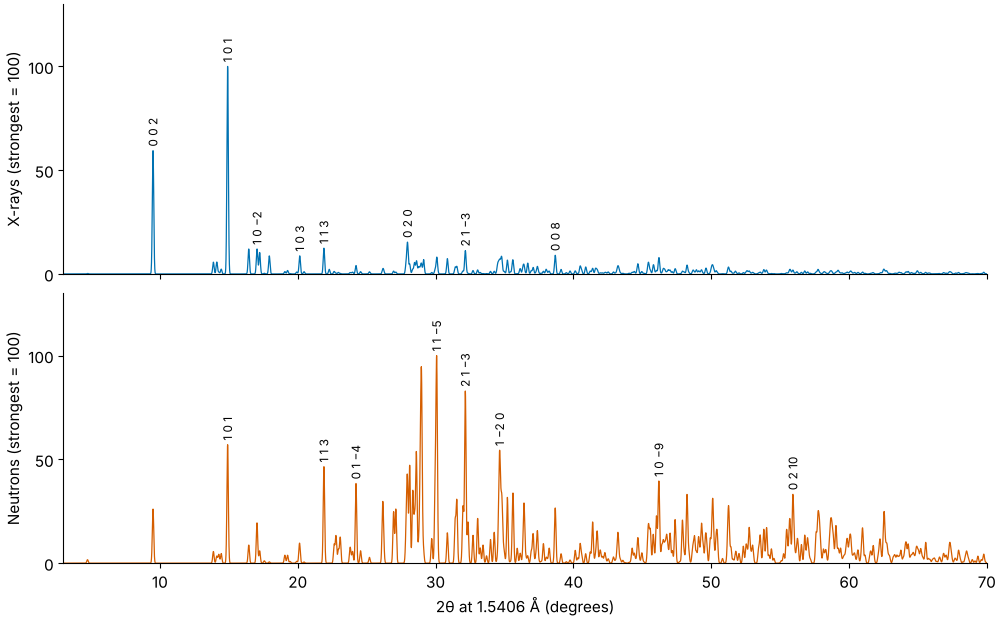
The calculated powder pattern of S3, for X-rays (top) and neutrons (bottom). Lines are given a full width of 0.12°, and some strong peaks are labelled, in the conventional cell of S3, by the reflection that adds the most at their top.

### Polymorph S3

DFT's static cell, in P1, has a = 6.402, b = 6.510 and c = 18.490 Å, with α = 86.8°, β = 89.3° and γ = 75.4°. The thermal strain comes from the learned potential's phonons in twelve strained cells. To first order it is the elastic compliance times Σ E·γ/V, where E is a mode's energy with its zero-point part, γ its Grüneisen tensor and V the volume. At 300 K that gives 1.23%, 1.44% and 0.74% along a, b and c. The cell then has a = 6.481, b = 6.604 and c = 18.627 Å, with α = 87.1°, β = 89.3° and γ = 75.1°, which is 3.4% larger in volume. The fractional coordinates are left as DFT's.

#### Thermal motion

An atom of mass m has U = Σ E·e·e*/(m·ω²), averaged over the mesh's wave vectors and summed over the branches, where E is a mode's energy with its zero-point part and e the atom's part of its eigenvector. These come from the learned potential's harmonic phonons, on a mesh of 12×12×4. A finite mesh misses a little of the longest waves' motion. At 300 K the distinct sites have the following, in Å², with B = 8π²U for the mean.

| Element and Wyckoff letter | x | y | z | Least U | Middle | Greatest | Mean U | B |
| --- | --- | --- | --- | --- | --- | --- | --- | --- |
| Li a | 0.6519 | 0.2957 | 0.3629 | 0.0344 | 0.0446 | 0.0921 | 0.0570 | 4.50 |
| Li a | 0.2684 | 0.1903 | 0.8907 | 0.0316 | 0.0400 | 0.0465 | 0.0394 | 3.11 |
| Cl a | 0.3467 | 0.1777 | 0.4123 | 0.0268 | 0.0364 | 0.0451 | 0.0361 | 2.85 |
| Cl a | 0.9594 | 0.3638 | 0.2836 | 0.0270 | 0.0441 | 0.0593 | 0.0435 | 3.43 |
| Cl a | 0.0556 | 0.8499 | 0.2020 | 0.0206 | 0.0373 | 0.0814 | 0.0464 | 3.66 |
| Cl a | 0.4356 | 0.6754 | 0.3417 | 0.0291 | 0.0373 | 0.0511 | 0.0391 | 3.09 |
| Cl a | 0.6786 | 0.6758 | 0.0923 | 0.0226 | 0.0293 | 0.0461 | 0.0327 | 2.58 |
| Cl a | 0.5086 | 0.2097 | 0.2187 | 0.0292 | 0.0992 | 0.1186 | 0.0823 | 6.50 |
| Cl a | 0.7769 | 0.4085 | 0.4761 | 0.0232 | 0.0264 | 0.0482 | 0.0326 | 2.57 |
| Cl a | 0.1875 | 0.0567 | 0.0362 | 0.0238 | 0.0282 | 0.0393 | 0.0304 | 2.40 |
| Cl a | 0.8818 | 0.8998 | 0.3902 | 0.0218 | 0.0392 | 0.0520 | 0.0377 | 2.98 |
| Cl a | 0.5600 | 0.2814 | 0.9615 | 0.0225 | 0.0272 | 0.0418 | 0.0305 | 2.41 |
| Cl a | 0.3979 | 0.3559 | 0.7817 | 0.0269 | 0.0375 | 0.0678 | 0.0441 | 3.48 |
| Cl a | 0.3074 | 0.8936 | 0.6969 | 0.0192 | 0.0320 | 0.1131 | 0.0548 | 4.33 |
| Cl a | 0.5122 | 0.8202 | 0.8887 | 0.0237 | 0.0266 | 0.0507 | 0.0337 | 2.66 |
| Cl a | 0.2359 | 0.6382 | 0.5371 | 0.0291 | 0.0304 | 0.0460 | 0.0352 | 2.78 |
| Cl a | 0.9043 | 0.4213 | 0.6809 | 0.0344 | 0.0567 | 0.0850 | 0.0587 | 4.63 |
| Cl a | 0.0218 | 0.5194 | 0.9397 | 0.0188 | 0.0221 | 0.0517 | 0.0309 | 2.44 |
| Cl a | 0.7389 | 0.0032 | 0.5962 | 0.0275 | 0.0420 | 0.0436 | 0.0377 | 2.98 |
| Cl a | 0.9791 | 0.0319 | 0.8435 | 0.0183 | 0.0314 | 0.0507 | 0.0335 | 2.64 |
| Pd a | 0.9364 | 0.8679 | 0.0719 | 0.0186 | 0.0226 | 0.0327 | 0.0246 | 1.95 |
| Pd a | 0.9340 | 0.3737 | 0.0587 | 0.0185 | 0.0225 | 0.0292 | 0.0234 | 1.85 |
| Pd a | 0.4712 | 0.8315 | 0.5723 | 0.0181 | 0.0242 | 0.0440 | 0.0288 | 2.27 |
| Pd a | 0.5039 | 0.3296 | 0.5640 | 0.0182 | 0.0263 | 0.0347 | 0.0264 | 2.08 |
| Sn a | 0.5718 | 0.8154 | 0.4414 | 0.0176 | 0.0283 | 0.0318 | 0.0259 | 2.04 |
| Sn a | 0.8579 | 0.2173 | 0.1798 | 0.0182 | 0.0344 | 0.0463 | 0.0330 | 2.60 |
| Sn a | 0.7939 | 0.9266 | 0.9446 | 0.0180 | 0.0196 | 0.0288 | 0.0222 | 1.75 |
| Sn a | 0.2740 | 0.2691 | 0.6692 | 0.0177 | 0.0328 | 0.0416 | 0.0307 | 2.42 |

| T (K) | Mean U of Li | Mean U of Cl | Mean U of Pd | Mean U of Sn |
| --- | --- | --- | --- | --- |
| 0 | 0.0118 | 0.0046 | 0.0021 | 0.0021 |
| 100 | 0.0203 | 0.0146 | 0.0089 | 0.0096 |
| 200 | 0.0336 | 0.0277 | 0.0173 | 0.0187 |
| 300 | 0.0482 | 0.0411 | 0.0258 | 0.0279 |
| 400 | 0.0632 | 0.0546 | 0.0343 | 0.0372 |
| 600 | 0.0936 | 0.0816 | 0.0514 | 0.0557 |
| 900 | 0.1396 | 0.1223 | 0.0771 | 0.0835 |

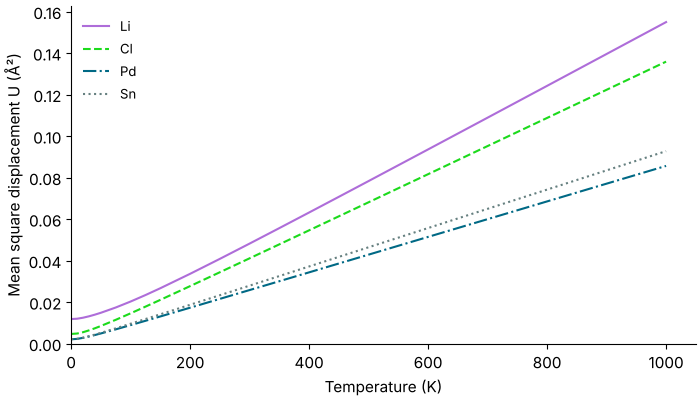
The harmonic mean square displacement along one direction in S3, averaged over directions and over each element's atoms. What remains at 0 K is zero-point motion.

#### The strongest X-ray line, worked through

For 1 0 1, d = 5.9335 Å, so 2θ = 14.92° and sin θ/λ = 0.0843 per Å. Each element's sum is over its atoms in the calculated cell of 28, and holds their phases and thermal factors.

| Element | f (electrons) | Sum, real part | Imaginary part |
| --- | --- | --- | --- |
| Li | 2.36 | 1.481 | 0.914 |
| Cl | 15.70 | −0.021 | 0.586 |
| Pd | 43.93 | 3.801 | 0.676 |
| Sn | 47.27 | 2.772 | −1.017 |

Adding f times each sum gives |F| = 301.3 electrons. The line's strength is |F|² times the number of equivalent reflections, 2, times the Lorentz and polarisation factor (1 + cos²2θ)/(sin²θ·cos θ) = 115.7. Neutrons have the same form without the factor 1 + cos²2θ.

#### Lines

From 2θ = 3.1° to 70°, 512 distinct reflections reach 1% of the strongest for X-rays or for neutrons. These are the 150 strongest. Reflections that overlap are listed apart.

| h k l | d (Å) | 2θ (°) | Equivalents | X-ray F (electrons) | X-ray strength (strongest = 100) | Neutron F (fm) | Neutron strength (strongest = 100) |
| --- | --- | --- | --- | --- | --- | --- | --- |
| 0 0 2 | 9.3012 | 9.50 | 2 | 178.5 | 87.6 | 19.7 | 42.0 |
| 0 1 0 | 6.3747 | 13.88 | 2 | 81.0 | 8.4 | 13.3 | 9.0 |
| 1 0 −1 | 5.9392 | 14.90 | 2 | 208.4 | 48.0 | 26.9 | 32.2 |
| 1 0 1 | 5.9335 | 14.92 | 2 | 301.3 | 100.0 | 36.7 | 60.0 |
| 0 1 2 | 5.3853 | 16.45 | 2 | 140.1 | 17.7 | 19.6 | 14.1 |
| 1 0 −2 | 5.1993 | 17.04 | 2 | 122.8 | 12.7 | 27.8 | 26.4 |
| 0 1 −2 | 5.1398 | 17.24 | 2 | 136.2 | 15.2 | 16.9 | 9.5 |
| 1 1 −1 | 4.9409 | 17.94 | 2 | 130.4 | 12.8 | 5.7 | 1.0 |
| 1 0 −3 | 4.4102 | 20.12 | 2 | 51.5 | 1.6 | 19.1 | 9.0 |
| 1 0 3 | 4.4033 | 20.15 | 2 | 139.5 | 11.6 | 17.2 | 7.3 |
| 1 1 3 | 4.0550 | 21.90 | 2 | 191.3 | 18.3 | 59.8 | 75.0 |
| −1 1 1 | 3.9237 | 22.64 | 2 | 61.8 | 1.8 | 26.9 | 14.2 |
| 1 1 −3 | 3.9010 | 22.78 | 2 | 34.1 | 0.5 | 32.9 | 21.0 |
| 1 −1 1 | 3.8722 | 22.95 | 2 | 48.6 | 1.1 | 23.2 | 10.3 |
| 0 1 4 | 3.8498 | 23.08 | 2 | 28.6 | 0.4 | 32.5 | 20.0 |
| 0 1 −4 | 3.6707 | 24.23 | 2 | 121.6 | 6.0 | 59.9 | 62.0 |
| 1 −1 2 | 3.6218 | 24.56 | 2 | 64.3 | 1.6 | 23.9 | 9.6 |
| −1 1 3 | 3.4034 | 26.16 | 2 | 85.5 | 2.5 | 52.3 | 40.7 |
| 1 1 −4 | 3.3951 | 26.23 | 2 | 81.9 | 2.3 | 31.4 | 14.6 |
| 1 −1 3 | 3.3049 | 26.96 | 2 | 78.7 | 2.0 | 53.2 | 39.7 |
| 0 1 5 | 3.2856 | 27.12 | 2 | 64.1 | 1.3 | 54.8 | 41.8 |
| 1 0 −5 | 3.2010 | 27.85 | 2 | 110.6 | 3.7 | 28.4 | 10.7 |
| 1 0 5 | 3.1965 | 27.89 | 2 | 115.1 | 4.0 | 36.0 | 17.1 |
| 1 2 0 | 3.1904 | 27.94 | 2 | 60.8 | 1.1 | 43.8 | 25.2 |
| 0 2 0 | 3.1873 | 27.97 | 2 | 259.2 | 20.1 | 53.3 | 37.2 |
| 1 2 1 | 3.1707 | 28.12 | 2 | 145.7 | 6.3 | 70.8 | 65.1 |
| 0 2 1 | 3.1680 | 28.14 | 2 | 48.5 | 0.7 | 29.9 | 11.6 |
| 0 1 −5 | 3.1455 | 28.35 | 2 | 86.6 | 2.2 | 64.0 | 52.3 |
| 2 0 0 | 3.1319 | 28.48 | 2 | 165.2 | 7.9 | 51.3 | 33.3 |
| 1 2 −1 | 3.1190 | 28.60 | 2 | 65.2 | 1.2 | 66.9 | 56.3 |
| 0 2 −1 | 3.1157 | 28.63 | 2 | 129.1 | 4.7 | 44.7 | 25.0 |
| 0 0 6 | 3.1004 | 28.77 | 2 | 125.9 | 4.5 | 33.5 | 13.9 |
| 2 0 −1 | 3.0892 | 28.88 | 2 | 92.3 | 2.4 | 41.5 | 21.2 |
| 2 0 1 | 3.0876 | 28.89 | 2 | 10.7 | 0.0 | 52.9 | 34.5 |
| 1 1 5 | 3.0799 | 28.97 | 2 | 154.6 | 6.6 | 90.3 | 100.0 |
| −1 1 4 | 3.0760 | 29.01 | 2 | 47.6 | 0.6 | 62.1 | 47.2 |
| 0 2 2 | 3.0625 | 29.14 | 2 | 188.5 | 9.7 | 14.7 | 2.6 |
| 2 1 2 | 3.0034 | 29.72 | 2 | 63.4 | 1.1 | 40.4 | 19.1 |
| 1 −1 4 | 2.9794 | 29.97 | 2 | 100.9 | 2.6 | 67.5 | 52.3 |
| 1 2 −2 | 2.9732 | 30.03 | 2 | 50.5 | 0.7 | 35.8 | 14.7 |
| 2 0 −2 | 2.9696 | 30.07 | 2 | 36.4 | 0.3 | 67.2 | 51.6 |
| 1 1 −5 | 2.9672 | 30.09 | 2 | 175.6 | 7.9 | 80.4 | 73.7 |
| 2 0 2 | 2.9667 | 30.10 | 2 | 103.0 | 2.7 | 41.9 | 20.0 |
| 1 2 3 | 2.8956 | 30.86 | 2 | 202.0 | 9.9 | 45.0 | 22.1 |
| 0 1 6 | 2.8446 | 31.42 | 2 | 141.3 | 4.7 | 55.2 | 32.1 |
| 2 1 3 | 2.8339 | 31.54 | 2 | 149.6 | 5.2 | 67.5 | 47.6 |
| 2 0 −3 | 2.7973 | 31.97 | 2 | 80.3 | 1.4 | 40.7 | 16.9 |
| 2 0 3 | 2.7938 | 32.01 | 2 | 58.6 | 0.8 | 54.7 | 30.4 |
| 2 1 −3 | 2.7815 | 32.15 | 2 | 184.9 | 7.6 | 92.9 | 87.0 |
| 1 0 −6 | 2.7804 | 32.17 | 2 | 130.0 | 3.7 | 59.1 | 35.2 |
| 1 0 6 | 2.7769 | 32.21 | 2 | 104.8 | 2.4 | 32.7 | 10.7 |
| −1 1 5 | 2.7647 | 32.36 | 2 | 44.7 | 0.4 | 56.4 | 31.7 |
| 0 1 −6 | 2.7348 | 32.72 | 2 | 106.3 | 2.4 | 47.1 | 21.6 |
| 1 1 6 | 2.7077 | 33.06 | 2 | 116.6 | 2.8 | 60.2 | 34.7 |
| 1 −1 5 | 2.6771 | 33.45 | 2 | 36.4 | 0.3 | 38.7 | 14.0 |
| 2 1 4 | 2.6356 | 33.99 | 2 | 96.2 | 1.8 | 44.9 | 18.4 |
| 1 1 −6 | 2.6155 | 34.26 | 2 | 99.2 | 1.9 | 51.7 | 24.0 |
| 2 2 0 | 2.5904 | 34.60 | 2 | 165.8 | 5.2 | 69.0 | 41.9 |
| 1 −2 0 | 2.5854 | 34.67 | 2 | 188.9 | 6.7 | 84.2 | 62.1 |
| 2 1 −4 | 2.5797 | 34.75 | 2 | 153.8 | 4.4 | 49.4 | 21.3 |
| −1 2 1 | 2.5753 | 34.81 | 2 | 218.6 | 8.9 | 62.0 | 33.5 |
| 0 2 −4 | 2.5699 | 34.88 | 2 | 51.4 | 0.5 | 33.9 | 9.9 |
| 1 −2 1 | 2.5466 | 35.21 | 2 | 222.5 | 9.0 | 76.1 | 49.3 |
| 2 2 2 | 2.5212 | 35.58 | 2 | 168.8 | 5.1 | 41.3 | 14.3 |
| −1 2 2 | 2.5179 | 35.63 | 2 | 187.1 | 6.2 | 73.1 | 44.5 |
| 0 1 7 | 2.4976 | 35.93 | 2 | 32.4 | 0.2 | 37.5 | 11.6 |
| 1 −2 2 | 2.4649 | 36.42 | 2 | 181.6 | 5.6 | 74.6 | 44.6 |
| −1 2 3 | 2.4220 | 37.09 | 2 | 164.7 | 4.4 | 47.1 | 17.2 |
| 1 1 7 | 2.4032 | 37.39 | 2 | 179.1 | 5.1 | 56.5 | 24.4 |
| 2 1 −5 | 2.3765 | 37.83 | 2 | 110.6 | 1.9 | 45.0 | 15.2 |
| 2 −1 3 | 2.3509 | 38.25 | 2 | 77.3 | 0.9 | 36.2 | 9.6 |
| 1 1 −7 | 2.3277 | 38.65 | 2 | 114.9 | 2.0 | 36.2 | 9.4 |
| 0 0 8 | 2.3253 | 38.69 | 2 | 282.6 | 11.8 | 70.5 | 35.7 |
| −1 1 7 | 2.2448 | 40.14 | 2 | 126.3 | 2.2 | 38.4 | 9.9 |
| 2 2 −4 | 2.2261 | 40.49 | 2 | 190.1 | 4.8 | 46.1 | 14.0 |
| 1 0 −8 | 2.1811 | 41.36 | 2 | 72.2 | 0.7 | 37.4 | 8.9 |
| 1 0 8 | 2.1788 | 41.41 | 2 | 118.4 | 1.8 | 55.2 | 19.4 |
| 1 3 −1 | 2.1625 | 41.73 | 2 | 141.7 | 2.5 | 58.7 | 21.6 |
| 3 1 −2 | 2.0917 | 43.22 | 2 | 105.4 | 1.3 | 39.6 | 9.2 |
| 2 −1 5 | 2.0898 | 43.26 | 2 | 140.9 | 2.3 | 39.0 | 9.0 |
| 3 1 3 | 2.0447 | 44.26 | 2 | 97.2 | 1.0 | 44.4 | 11.2 |
| 2 2 6 | 2.0275 | 44.66 | 2 | 197.2 | 4.2 | 46.1 | 11.8 |
| 1 2 −7 | 1.9942 | 45.45 | 2 | 232.7 | 5.6 | 45.8 | 11.3 |
| −2 2 1 | 1.9886 | 45.58 | 2 | 121.4 | 1.5 | 41.7 | 9.3 |
| 2 3 2 | 1.9881 | 45.59 | 2 | 97.3 | 1.0 | 51.7 | 14.3 |
| 3 0 −3 | 1.9797 | 45.80 | 2 | 144.5 | 2.1 | 46.7 | 11.6 |
| 0 3 4 | 1.9703 | 46.03 | 2 | 155.3 | 2.4 | 82.2 | 35.7 |
| 3 2 2 | 1.9644 | 46.17 | 2 | 92.5 | 0.9 | 45.8 | 11.0 |
| 1 0 −9 | 1.9637 | 46.19 | 2 | 246.8 | 6.1 | 77.6 | 31.6 |
| 1 0 9 | 1.9619 | 46.24 | 2 | 228.3 | 5.2 | 72.4 | 27.5 |
| 2 −1 6 | 1.9550 | 46.41 | 2 | 75.4 | 0.6 | 49.8 | 12.9 |
| 2 2 −6 | 1.9505 | 46.52 | 2 | 185.5 | 3.4 | 48.9 | 12.4 |
| 3 2 −2 | 1.9406 | 46.78 | 2 | 102.6 | 1.0 | 57.0 | 16.7 |
| 1 3 5 | 1.9310 | 47.02 | 2 | 166.2 | 2.6 | 67.2 | 23.0 |
| 3 2 3 | 1.9175 | 47.37 | 2 | 165.5 | 2.6 | 74.3 | 27.7 |
| −2 2 3 | 1.9156 | 47.42 | 2 | 131.3 | 1.6 | 42.9 | 9.2 |
| 0 3 −4 | 1.8972 | 47.91 | 2 | 142.6 | 1.9 | 80.1 | 31.6 |
| 0 3 5 | 1.8862 | 48.21 | 2 | 109.8 | 1.1 | 56.0 | 15.3 |
| 3 2 −3 | 1.8844 | 48.26 | 2 | 246.5 | 5.5 | 93.2 | 42.3 |
| 2 0 −8 | 1.8684 | 48.70 | 2 | 160.8 | 2.3 | 45.4 | 9.9 |
| −2 1 7 | 1.8648 | 48.79 | 2 | 99.8 | 0.9 | 63.1 | 19.0 |
| 3 2 4 | 1.8550 | 49.07 | 2 | 106.1 | 1.0 | 50.6 | 12.1 |
| 1 3 −5 | 1.8468 | 49.30 | 2 | 174.1 | 2.6 | 77.7 | 28.3 |
| −3 1 1 | 1.8428 | 49.42 | 2 | 69.8 | 0.4 | 52.9 | 13.1 |
| 3 −1 1 | 1.8370 | 49.58 | 2 | 107.4 | 1.0 | 52.3 | 12.7 |
| 1 3 6 | 1.8335 | 49.68 | 2 | 63.8 | 0.3 | 48.9 | 11.1 |
| 2 −1 7 | 1.8254 | 49.92 | 2 | 76.7 | 0.5 | 61.6 | 17.5 |
| 3 0 −5 | 1.8220 | 50.02 | 2 | 209.4 | 3.6 | 47.3 | 10.3 |
| −3 1 2 | 1.8190 | 50.11 | 2 | 102.2 | 0.9 | 61.8 | 17.4 |
| 2 3 −4 | 1.8181 | 50.13 | 2 | 138.6 | 1.6 | 48.9 | 10.9 |
| 1 −2 7 | 1.8161 | 50.19 | 2 | 147.2 | 1.8 | 45.4 | 9.4 |
| 3 −1 2 | 1.8080 | 50.43 | 2 | 89.4 | 0.7 | 60.8 | 16.7 |
| 3 2 5 | 1.7817 | 51.23 | 2 | 167.3 | 2.2 | 46.0 | 9.3 |
| −3 1 3 | 1.7796 | 51.30 | 2 | 172.3 | 2.3 | 76.2 | 25.6 |
| 0 2 9 | 1.7752 | 51.43 | 2 | 84.7 | 0.6 | 45.1 | 8.9 |
| −2 1 8 | 1.7408 | 52.53 | 2 | 124.6 | 1.2 | 54.7 | 12.7 |
| 1 3 7 | 1.7342 | 52.74 | 2 | 95.1 | 0.7 | 54.9 | 12.7 |
| 2 1 −9 | 1.7098 | 53.55 | 2 | 94.2 | 0.6 | 64.1 | 16.9 |
| 3 2 6 | 1.7021 | 53.82 | 2 | 95.4 | 0.6 | 51.7 | 10.9 |
| 0 2 −9 | 1.6959 | 54.03 | 2 | 134.0 | 1.3 | 72.9 | 21.5 |
| 3 3 −2 | 1.6861 | 54.37 | 2 | 56.4 | 0.2 | 47.4 | 9.0 |
| 0 1 11 | 1.6552 | 55.47 | 2 | 68.7 | 0.3 | 48.7 | 9.2 |
| 2 3 −6 | 1.6546 | 55.49 | 2 | 63.9 | 0.3 | 58.9 | 13.4 |
| 1 4 1 | 1.6498 | 55.67 | 2 | 122.8 | 1.0 | 60.4 | 14.0 |
| 2 2 9 | 1.6475 | 55.75 | 2 | 88.9 | 0.5 | 54.3 | 11.4 |
| 1 −3 5 | 1.6429 | 55.92 | 2 | 66.3 | 0.3 | 52.4 | 10.5 |
| 0 2 10 | 1.6428 | 55.93 | 2 | 167.2 | 1.8 | 69.0 | 18.2 |
| 2 3 7 | 1.6425 | 55.94 | 2 | 72.3 | 0.3 | 51.4 | 10.1 |
| 3 0 7 | 1.6405 | 56.01 | 2 | 61.1 | 0.2 | 58.3 | 13.0 |
| 1 4 −1 | 1.6350 | 56.22 | 2 | 131.5 | 1.1 | 52.4 | 10.4 |
| 1 0 −11 | 1.6333 | 56.28 | 2 | 21.7 | 0.0 | 52.5 | 10.4 |
| −2 1 9 | 1.6260 | 56.55 | 2 | 101.0 | 0.6 | 55.1 | 11.4 |
| −2 2 7 | 1.6198 | 56.79 | 2 | 107.5 | 0.7 | 56.3 | 11.8 |
| 2 4 0 | 1.5952 | 57.75 | 2 | 197.6 | 2.3 | 76.0 | 21.0 |
| 3 1 8 | 1.5925 | 57.86 | 2 | 43.2 | 0.1 | 61.9 | 13.9 |
| 3 3 5 | 1.5905 | 57.94 | 2 | 67.9 | 0.3 | 51.9 | 9.7 |
| 0 2 −10 | 1.5727 | 58.65 | 2 | 110.3 | 0.7 | 66.2 | 15.6 |
| 2 3 −7 | 1.5707 | 58.73 | 2 | 37.0 | 0.1 | 50.9 | 9.2 |
| −2 3 2 | 1.5678 | 58.86 | 2 | 24.4 | 0.0 | 55.8 | 11.0 |
| −1 3 7 | 1.5633 | 59.04 | 2 | 94.4 | 0.5 | 64.0 | 14.4 |
| 0 4 3 | 1.5625 | 59.08 | 2 | 61.3 | 0.2 | 53.2 | 9.9 |
| −2 2 8 | 1.5380 | 60.11 | 2 | 128.7 | 0.9 | 55.4 | 10.5 |
| 4 0 −3 | 1.5189 | 60.95 | 2 | 86.3 | 0.4 | 58.7 | 11.5 |
| 4 0 3 | 1.5177 | 61.00 | 2 | 130.9 | 0.9 | 67.7 | 15.4 |
| −3 2 4 | 1.5007 | 61.77 | 2 | 98.3 | 0.5 | 57.5 | 10.9 |
| −1 3 8 | 1.4908 | 62.22 | 2 | 30.0 | 0.0 | 53.4 | 9.3 |
| 4 0 −4 | 1.4848 | 62.50 | 2 | 179.2 | 1.6 | 66.6 | 14.3 |
| 4 0 4 | 1.4834 | 62.57 | 2 | 176.8 | 1.6 | 81.2 | 21.2 |
| 3 4 2 | 1.4524 | 64.06 | 2 | 89.7 | 0.4 | 54.9 | 9.4 |
| 4 3 0 | 1.4507 | 64.15 | 2 | 113.4 | 0.6 | 63.0 | 12.3 |

### Limits

As a test, six supercells were drawn from the harmonic phonons' own distribution of displacements, with zero-point motion. This is the rms force that the harmonic constants miss in them, as a share of the whole, at the first of 100, 300 and 600 K where it passes 40%. The test's supercell is smaller than the phonons', and has harmonic constants of its own. A large share need not shift an element's mean frequency much.

| T (K) | All atoms of S3 | Li | Cl | Pd | Sn |
| --- | --- | --- | --- | --- | --- |
| 100 | 20% | 41% | 22% | 14% | 18% |
| 600 | 48% | 76% | 52% | 31% | 44% |

Texture, absorption, anomalous scattering and diffuse scattering are left out. In S3 48% of the rms force at 600 K isn't harmonic, so its values at that temperature and above are rough. For Li in S3 41% of the rms force isn't harmonic at 100 K, so that element's motion is rough from there. No separate long-range electric term is added to the phonons, so the splitting of longitudinal from transverse optical modes is missing at Γ and rough near it.

## Local structure and the atoms' vibrations of polymorph S3

The phonons here are calculated in the learned interatomic potential that was used for the structure search.

Total scattering and X-ray absorption fine structure see distances between atoms, blurred by vibration. Neighbours tend to move together, so the blur is less than their separate motions would give. For two atoms joined by the unit vector d, the mean square relative displacement is σ² = d·U₁·d + d·U₂·d − 2⟨(d·u₁)(d·u₂)⟩, where U is an atom's own mean square displacement and the last term is summed over all the phonons with their phases.

### Polymorph S3

The phonons are the learned potential's, from a supercell of 1512 atoms and a mesh of 12×12×4 wave vectors. Distances are those of its static structure, with no thermal expansion.

#### Near contacts

Each row is a set of contacts that symmetry makes equal, in the first shell of its two elements. Two elements are listed if their shortest distance is within 1.25 times the larger of their nearest-neighbour distances. A shell ends at the widest gap in their distances that begins within 1.35 times the shortest. σ² is in Å². The last column is the share of the two atoms' separate motion at 300 K that their moving together removes.

| Pair | Length (Å) | In the primitive cell | σ² at 20 K | σ² at 100 K | σ² at 200 K | σ² at 300 K | σ² at 450 K | σ² at 600 K | Correlation |
| --- | --- | --- | --- | --- | --- | --- | --- | --- | --- |
| Li–Cl | 2.395 | 1 | 0.0097 | 0.0106 | 0.0137 | 0.0179 | 0.0250 | 0.0325 | 78% |
| Li–Cl | 2.407 | 1 | 0.0110 | 0.0125 | 0.0171 | 0.0230 | 0.0327 | 0.0427 | 81% |
| Li–Cl | 2.472 | 1 | 0.0114 | 0.0129 | 0.0178 | 0.0240 | 0.0341 | 0.0446 | 64% |
| Li–Cl | 2.478 | 1 | 0.0124 | 0.0137 | 0.0189 | 0.0256 | 0.0365 | 0.0478 | 66% |
| Li–Cl | 2.495 | 1 | 0.0124 | 0.0144 | 0.0205 | 0.0281 | 0.0402 | 0.0527 | 50% |
| Li–Cl | 2.519 | 1 | 0.0137 | 0.0159 | 0.0232 | 0.0321 | 0.0462 | 0.0607 | 67% |
| Li–Cl | 2.520 | 1 | 0.0120 | 0.0142 | 0.0204 | 0.0279 | 0.0401 | 0.0525 | 62% |
| Li–Cl | 2.531 | 1 | 0.0119 | 0.0154 | 0.0231 | 0.0320 | 0.0462 | 0.0607 | 57% |
| Li–Cl | 2.540 | 1 | 0.0127 | 0.0151 | 0.0218 | 0.0299 | 0.0430 | 0.0565 | 54% |
| Li–Cl | 2.669 | 1 | 0.0173 | 0.0247 | 0.0404 | 0.0579 | 0.0849 | 0.1124 | 42% |
| Li–Cl | 2.865 | 1 | 0.0166 | 0.0250 | 0.0414 | 0.0593 | 0.0871 | 0.1152 | 21% |
| Li–Cl | 3.093 | 1 | 0.0316 | 0.0876 | 0.1665 | 0.2470 | 0.3687 | 0.4907 | −29% |
| Pd–Cl | 2.303 | 1 | 0.0020 | 0.0021 | 0.0026 | 0.0033 | 0.0045 | 0.0058 | 96% |
| Pd–Cl | 2.310 | 1 | 0.0020 | 0.0021 | 0.0025 | 0.0032 | 0.0044 | 0.0057 | 95% |
| Pd–Cl | 2.311 | 1 | 0.0021 | 0.0021 | 0.0026 | 0.0034 | 0.0047 | 0.0060 | 95% |
| Pd–Cl | 2.311 | 1 | 0.0021 | 0.0021 | 0.0026 | 0.0034 | 0.0046 | 0.0060 | 94% |
| Pd–Cl | 2.312 | 1 | 0.0020 | 0.0021 | 0.0026 | 0.0033 | 0.0046 | 0.0059 | 95% |
| Pd–Cl | 2.314 | 1 | 0.0021 | 0.0021 | 0.0026 | 0.0034 | 0.0047 | 0.0061 | 93% |
| Pd–Cl | 2.318 | 1 | 0.0021 | 0.0021 | 0.0026 | 0.0034 | 0.0047 | 0.0061 | 93% |
| Pd–Cl | 2.320 | 1 | 0.0021 | 0.0022 | 0.0027 | 0.0035 | 0.0048 | 0.0062 | 96% |
| Pd–Cl | 2.441 | 1 | 0.0027 | 0.0030 | 0.0041 | 0.0056 | 0.0080 | 0.0104 | 86% |
| Pd–Cl | 2.480 | 1 | 0.0030 | 0.0034 | 0.0049 | 0.0068 | 0.0098 | 0.0129 | 85% |
| Pd–Cl | 2.518 | 1 | 0.0030 | 0.0035 | 0.0050 | 0.0070 | 0.0100 | 0.0132 | 85% |
| Pd–Cl | 2.524 | 1 | 0.0031 | 0.0036 | 0.0053 | 0.0073 | 0.0106 | 0.0139 | 82% |
| Sn–Cl | 2.313 | 1 | 0.0017 | 0.0017 | 0.0020 | 0.0024 | 0.0032 | 0.0041 | 97% |
| Sn–Cl | 2.328 | 1 | 0.0017 | 0.0018 | 0.0021 | 0.0026 | 0.0035 | 0.0045 | 96% |
| Sn–Cl | 2.334 | 1 | 0.0017 | 0.0018 | 0.0021 | 0.0026 | 0.0035 | 0.0045 | 95% |
| Sn–Cl | 2.337 | 1 | 0.0018 | 0.0018 | 0.0021 | 0.0027 | 0.0036 | 0.0047 | 96% |
| Sn–Cl | 2.338 | 1 | 0.0018 | 0.0018 | 0.0022 | 0.0027 | 0.0037 | 0.0047 | 94% |
| Sn–Cl | 2.339 | 1 | 0.0018 | 0.0018 | 0.0021 | 0.0026 | 0.0036 | 0.0046 | 93% |
| Sn–Cl | 2.348 | 1 | 0.0018 | 0.0019 | 0.0022 | 0.0028 | 0.0038 | 0.0049 | 95% |
| Sn–Cl | 2.355 | 1 | 0.0018 | 0.0019 | 0.0022 | 0.0028 | 0.0038 | 0.0049 | 95% |
| Sn–Cl | 2.393 | 1 | 0.0020 | 0.0021 | 0.0025 | 0.0033 | 0.0045 | 0.0058 | 95% |
| Sn–Cl | 2.395 | 1 | 0.0020 | 0.0021 | 0.0025 | 0.0033 | 0.0045 | 0.0058 | 95% |
| Sn–Cl | 2.423 | 1 | 0.0021 | 0.0023 | 0.0030 | 0.0039 | 0.0055 | 0.0071 | 92% |
| Sn–Cl | 2.440 | 1 | 0.0022 | 0.0024 | 0.0032 | 0.0042 | 0.0059 | 0.0077 | 93% |
| Sn–Cl | 2.673 | 1 | 0.0037 | 0.0052 | 0.0086 | 0.0122 | 0.0180 | 0.0238 | 78% |
| Sn–Cl | 2.685 | 1 | 0.0038 | 0.0054 | 0.0089 | 0.0127 | 0.0187 | 0.0247 | 73% |
| Sn–Pd | 2.482 | 1 | 0.0013 | 0.0014 | 0.0020 | 0.0027 | 0.0038 | 0.0050 | 93% |
| Sn–Pd | 2.483 | 1 | 0.0013 | 0.0014 | 0.0020 | 0.0027 | 0.0038 | 0.0050 | 93% |
| Sn–Pd | 2.487 | 1 | 0.0013 | 0.0014 | 0.0020 | 0.0027 | 0.0039 | 0.0050 | 93% |
| Sn–Pd | 2.491 | 1 | 0.0013 | 0.0014 | 0.0020 | 0.0027 | 0.0039 | 0.0051 | 94% |

Where a shell is narrow, a measurement sees its thermal σ² and the static variance of its lengths added together. By kind, and split at any gap of over 0.2 Å, these are:

| Pair | Contacts in the primitive cell | Mean length (Å) | Static variance (Å²) | Thermal σ² at 20 K (Å²) | At 300 K | Range of lengths (Å) | Range of σ² at 300 K |
| --- | --- | --- | --- | --- | --- | --- | --- |
| Li–Cl from 2.40 Å | 11 | 2.536 | 0.0157 | 0.0128 | 0.0325 | 2.395 to 2.865 | 0.0179 to 0.0593 |
| Li–Cl from 3.09 Å | 1 | 3.093 | 0.0000 | 0.0316 | 0.2470 | 3.093 to 3.093 | 0.2470 to 0.2470 |
| Pd–Cl | 12 | 2.372 | 0.0075 | 0.0023 | 0.0045 | 2.303 to 2.524 | 0.0032 to 0.0073 |
| Sn–Cl from 2.31 Å | 12 | 2.362 | 0.0015 | 0.0019 | 0.0030 | 2.313 to 2.440 | 0.0024 to 0.0042 |
| Sn–Cl from 2.67 Å | 2 | 2.679 | 0.0000 | 0.0038 | 0.0125 | 2.673 to 2.685 | 0.0122 to 0.0127 |
| Sn–Pd | 4 | 2.486 | 0.0000 | 0.0013 | 0.0027 | 2.482 to 2.491 | 0.0027 to 0.0027 |

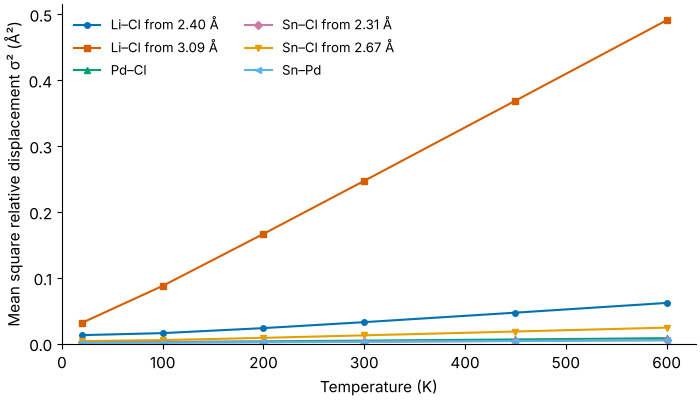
The mean σ² of each kind of near contact in S3. A stiff bond has a small value that rises slowly.

#### Pair distribution

Every pair within 13.5 Å adds a Gaussian of variance σ² at its distance. With ρᵢⱼ(r) the pairs of two elements per Å and per atom, each counted from both of its atoms, ρ the atoms per Å³ and w an element's weight, G(r) = Σ wᵢ·wⱼ·ρᵢⱼ(r)/(⟨w⟩²·r) − 4πr·ρ. Here ρ = 1/26.462. For X-rays w is taken as the atomic number, and for neutrons it is the natural element's scattering length in pymatgen's table. That length is negative for Li, whose pairs with the other elements give negative peaks. At 300 K, in 1/Å²:

| r (Å) | X-rays | neutrons |
| --- | --- | --- |
| 1.20 | −0.57 | −0.57 |
| 1.30 | −0.62 | −0.62 |
| 1.40 | −0.66 | −0.66 |
| 1.50 | −0.71 | −0.71 |
| 1.60 | −0.76 | −0.76 |
| 1.70 | −0.81 | −0.81 |
| 1.80 | −0.85 | −0.86 |
| 1.90 | −0.90 | −0.90 |
| 2.00 | −0.95 | −0.95 |
| 2.10 | −0.99 | −1.01 |
| 2.20 | −0.58 | −0.77 |
| 2.30 | 3.39 | 2.04 |
| 2.40 | 3.09 | 1.22 |
| 2.50 | 3.13 | −0.04 |
| 2.60 | −0.39 | −0.97 |
| 2.70 | −0.95 | −1.17 |
| 2.80 | −1.13 | −1.27 |
| 2.90 | −1.17 | −1.32 |
| 3.00 | −0.93 | −1.21 |
| 3.10 | −0.32 | −0.85 |
| 3.20 | 0.48 | −0.14 |
| 3.30 | 0.95 | 0.84 |
| 3.40 | 0.84 | 1.76 |
| 3.50 | 0.40 | 2.21 |
| 3.60 | −0.01 | 2.16 |
| 3.70 | −0.28 | 1.65 |
| 3.80 | −0.34 | 0.96 |
| 3.90 | −0.22 | 0.45 |
| 4.00 | −0.12 | 0.20 |
| 4.10 | −0.16 | 0.05 |
| 4.20 | −0.25 | −0.08 |
| 4.30 | −0.27 | −0.20 |
| 4.40 | −0.30 | −0.33 |
| 4.50 | −0.36 | −0.37 |
| 4.60 | −0.41 | −0.24 |
| 4.70 | −0.61 | −0.57 |
| 4.80 | −0.72 | −0.81 |
| 4.90 | −0.59 | −0.69 |
| 5.00 | −0.56 | −0.61 |
| 5.10 | −0.69 | −0.65 |
| 5.20 | −0.70 | −0.68 |
| 5.30 | −0.63 | −0.61 |
| 5.40 | −0.53 | −0.44 |
| 5.50 | −0.41 | −0.28 |
| 5.60 | −0.25 | −0.20 |
| 5.70 | −0.07 | −0.20 |
| 5.80 | 0.11 | −0.19 |
| 5.90 | 0.31 | −0.09 |
| 6.00 | 0.45 | 0.10 |
| 6.10 | 0.54 | 0.38 |
| 6.20 | 0.71 | 0.70 |
| 6.30 | 1.01 | 0.99 |
| 6.40 | 1.26 | 1.13 |
| 6.50 | 1.20 | 1.07 |
| 6.60 | 0.76 | 0.82 |
| 6.70 | 0.17 | 0.45 |
| 6.80 | −0.30 | 0.07 |
| 6.90 | −0.54 | −0.23 |
| 7.00 | −0.63 | −0.42 |
| 7.10 | −0.61 | −0.50 |
| 7.20 | −0.48 | −0.50 |
| 7.30 | −0.25 | −0.44 |
| 7.40 | 0.04 | −0.33 |
| 7.50 | 0.30 | −0.20 |
| 7.60 | 0.50 | −0.04 |
| 7.70 | 0.65 | 0.14 |
| 7.80 | 0.79 | 0.32 |
| 7.90 | 0.84 | 0.43 |
| 8.00 | 0.72 | 0.41 |

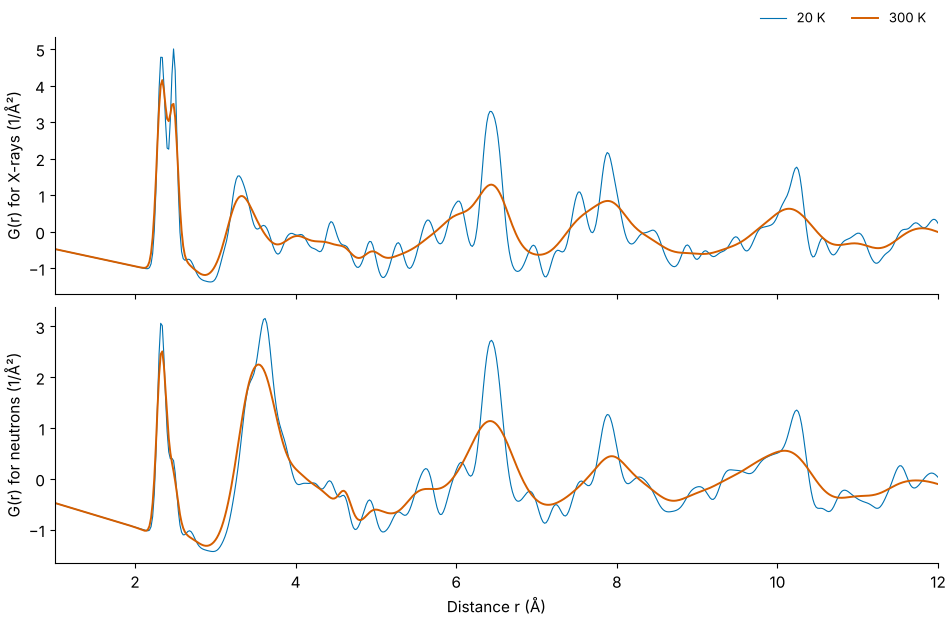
The reduced pair distribution function of S3 at 20 and 300 K, weighted for X-rays and for neutrons. The peaks' widths come from harmonic vibration alone, with no instrument's blur.

#### Kinetic energies and isotopes

An atom's kinetic energy K is half of its share of every mode's energy, and its mean force constant is its mass times its mean square angular frequency. K exceeds the classical 3kT/2 by an amount that, when hot, goes as the force constant over the mass, so among one element's sites the stiffest draws the heavy isotopes most. Modes too soft to count elsewhere are given their classical energy here. For a nominal isotope one unit heavier than the element's mean mass m, whether or not it has one, ln β = (K/kT − 3/2)/(m + 1), to first order in the mass. For the first site below at 300 K that is (43.963/25.852 − 1.5)/(6.94 + 1) = 25.26×10⁻³. Between two phases at equilibrium the difference of their 1000 ln β is the vibrational part of the fractionation, per thousand. In the heaviest elements the nucleus's size matters more.

| Element | Atoms | Nearest neighbour (Å) | K at 20 K (meV) | K at 300 K | K at 600 K | Force constant (N/m) | 1000 ln β at 300 K | At 600 K |
| --- | --- | --- | --- | --- | --- | --- | --- | --- |
| Li | 1 | 2.395 | 23.828 | 43.963 | 80.213 | 29 | 25.26 | 6.47 |
| Li | 1 | 2.472 | 22.985 | 43.438 | 79.935 | 26 | 22.70 | 5.79 |
| Cl | 1 | 2.395 | 15.373 | 41.377 | 78.881 | 75 | 2.76 | 0.70 |
| Cl | 1 | 2.337 | 15.898 | 41.836 | 79.129 | 89 | 3.24 | 0.83 |
| Cl | 1 | 2.393 | 17.075 | 41.935 | 79.170 | 91 | 3.35 | 0.86 |
| Cl | 1 | 2.348 | 16.269 | 41.867 | 79.142 | 90 | 3.28 | 0.84 |
| Cl | 1 | 2.311 | 19.479 | 42.699 | 79.563 | 114 | 4.16 | 1.07 |
| Cl | 1 | 2.328 | 13.973 | 41.590 | 79.008 | 83 | 2.98 | 0.77 |
| Cl | 1 | 2.407 | 16.042 | 41.253 | 78.810 | 71 | 2.63 | 0.67 |
| Cl | 1 | 2.312 | 20.079 | 42.887 | 79.660 | 119 | 4.36 | 1.12 |
| Cl | 1 | 2.338 | 15.809 | 41.828 | 79.126 | 89 | 3.24 | 0.83 |
| Cl | 1 | 2.423 | 15.819 | 41.483 | 78.936 | 78 | 2.87 | 0.73 |
| Cl | 1 | 2.355 | 15.053 | 41.609 | 79.010 | 82 | 3.00 | 0.77 |
| Cl | 1 | 2.395 | 16.839 | 41.857 | 79.129 | 89 | 3.27 | 0.83 |
| Cl | 1 | 2.334 | 16.509 | 42.024 | 79.227 | 95 | 3.44 | 0.89 |
| Cl | 1 | 2.303 | 19.906 | 42.844 | 79.639 | 118 | 4.31 | 1.11 |
| Cl | 1 | 2.313 | 14.647 | 41.690 | 79.059 | 85 | 3.09 | 0.80 |
| Cl | 1 | 2.441 | 15.471 | 41.168 | 78.768 | 68 | 2.54 | 0.64 |
| Cl | 1 | 2.310 | 19.510 | 42.733 | 79.581 | 115 | 4.20 | 1.07 |
| Cl | 1 | 2.339 | 16.068 | 41.849 | 79.135 | 90 | 3.26 | 0.84 |
| Pd | 1 | 2.311 | 13.747 | 41.043 | 78.712 | 196 | 0.82 | 0.21 |
| Pd | 1 | 2.314 | 14.111 | 41.179 | 78.782 | 208 | 0.86 | 0.22 |
| Pd | 1 | 2.303 | 13.540 | 41.008 | 78.694 | 193 | 0.80 | 0.20 |
| Pd | 1 | 2.310 | 13.935 | 41.133 | 78.759 | 205 | 0.85 | 0.22 |
| Sn | 1 | 2.338 | 14.078 | 41.358 | 78.880 | 252 | 0.83 | 0.21 |
| Sn | 1 | 2.328 | 14.030 | 41.450 | 78.930 | 261 | 0.86 | 0.22 |
| Sn | 1 | 2.334 | 14.180 | 41.396 | 78.901 | 255 | 0.85 | 0.22 |
| Sn | 1 | 2.313 | 14.066 | 41.440 | 78.924 | 260 | 0.86 | 0.22 |

### Limits

As a test, six supercells were drawn from the harmonic phonons' own distribution of displacements, with zero-point motion. This is the rms force that the harmonic constants miss in them, as a share of the whole, at the first of 100, 300 and 600 K where it passes 40%. The test's supercell is smaller than the phonons', and has harmonic constants of its own. A large share need not shift an element's mean frequency much.

| T (K) | All atoms of S3 | Li | Cl | Pd | Sn |
| --- | --- | --- | --- | --- | --- |
| 100 | 20% | 41% | 22% | 14% | 18% |
| 600 | 48% | 76% | 52% | 31% | 44% |

The motion is harmonic, so the peaks are symmetric. These values have no error bar of their own. In S3 48% of the rms force at 600 K isn't harmonic, so its values at that temperature and above are rough. For Li in S3 41% of the rms force isn't harmonic at 100 K, so that element's motion is rough from there. No separate long-range electric term is added to the phonons, so the splitting of longitudinal from transverse optical modes is missing at Γ and rough near it.

## Optical properties of LiSn2Pd2Cl9 in polymorph S3

It is one ordered structure, in space group P1.

#### Set-up

The cell has 28 atoms, and these vectors in Å, which fix the axes x, y and z and all fractional coordinates: a₁ = (6.4018, -0.0193, -0.0166); a₂ = (1.6634, 6.2935, -0.0330); a₃ = (0.2772, 1.1007, 18.4550). The ground state is that of r²SCAN+rVV10 in VASP, at 600 eV on a 3×3×1 mesh, with 260 valence electrons.

```
       N       E                     dE             d eps       ncg     rms          rms(c)
DAV:   1    -0.326183403997E+03   -0.32618E+03   -0.25754E+01  2840   0.327E+01    0.103E+01
DAV:   2    -0.324484169777E+03    0.16992E+01   -0.10847E+01  3000   0.263E+01    0.707E+00
DAV:   3    -0.323834072149E+03    0.65010E+00   -0.18074E+00  3080   0.898E+00    0.422E+00
DAV:   4    -0.323697676745E+03    0.13640E+00   -0.89433E-01  3080   0.466E+00    0.215E+00
DAV:   5    -0.323682730111E+03    0.14947E-01   -0.20468E-01  3032   0.270E+00    0.984E-01
DAV:   6    -0.323673723954E+03    0.90062E-02   -0.69847E-02  3056   0.156E+00    0.518E-01
DAV:   7    -0.323672710375E+03    0.10136E-02   -0.21551E-02  3096   0.903E-01    0.407E-01
DAV:   8    -0.323671706648E+03    0.10037E-02   -0.38748E-03  3024   0.547E-01    0.138E-01
DAV:   9    -0.323671425665E+03    0.28098E-03   -0.20146E-03  2968   0.286E-01    0.896E-02
DAV:  10    -0.323671425284E+03    0.38158E-06   -0.61459E-04  2864   0.155E-01    0.525E-02
DAV:  11    -0.323671453948E+03   -0.28664E-04   -0.14569E-04  2472   0.735E-02    0.349E-02
DAV:  12    -0.323671463718E+03   -0.97696E-05   -0.17094E-05  1216   0.551E-02    0.143E-02
DAV:  13    -0.323671467715E+03   -0.39975E-05   -0.12794E-05  1200   0.640E-02
   1 F= -.32367147E+03 E0= -.32367147E+03  d E =-.167931E-58
```

Its density was then held while many empty bands were found on other meshes. ε₂ is the sum of the squared dipoles of all the vertical transitions at each energy, integrated by tetrahedra, and ε₁ follows from it by the Kramers–Kronig relation. This treats electrons and holes as independent, so it has no excitons, no local fields and no transitions that need a phonon. These are the optical run's main settings.

```
ENCUT = 600
NBANDS = 344
ISMEAR = -5
SIGMA = 0.03
METAGGA = R2SCAN
LUSE_VDW = True
BPARAM = 11.95
CPARAM = 0.0093
ICHARG = 11
LOPTICS = True
OMEGAMAX = 120
NEDOS = 12001
CSHIFT = 1e-06
```

#### Convergence

On the 3×3×1 mesh VASP's real part begins with the static tensor:

```
  frequency dependent      REAL DIELECTRIC FUNCTION (independent particle, no local field effects) density-density
     E(ev)        X           Y           Z          XY          YZ          ZX
    0.000000    4.127763    4.489925    5.027174    0.116977   -0.122097   -0.304236
```

On the 4×4×2 mesh VASP's real part begins with the static tensor:

```
  frequency dependent      REAL DIELECTRIC FUNCTION (independent particle, no local field effects) density-density
     E(ev)        X           Y           Z          XY          YZ          ZX
    0.000000    4.088007    4.458509    4.936193    0.111846   -0.122207   -0.299676
```

| Mesh | Distinct points | Bands | Complete to (eV) | Least direct gap (eV) | ε₁(0) along x | Along y | Along z | Mean |
| --- | --- | --- | --- | --- | --- | --- | --- | --- |
| 3×3×1 | 5 | 352 | 24.53 | 1.123 | 4.128 | 4.490 | 5.027 | 4.548 |
| 4×4×2 | 20 | 352 | 24.41 | 1.123 | 4.088 | 4.458 | 4.936 | 4.494 |

A run is complete up to its top band's lowest level, measured from the valence top. VASP rounds the number of bands up to suit its processors, so two meshes can have unlike numbers. The finer mesh is the one used from here on. As a check, the static limit was also summed directly from the dipoles at the mesh's points, as ε = 1 + (8π e²/V) Σ w r²/ΔE, where r² is the squared dipole as a mean over x, y and z, with e² = 14.400 eV Å, V = 744.36 Å³ and w each point's weight with its spins. That gives 4.495, against 4.494 from VASP. Up to 22 eV, where both runs are complete, this sum is 4.457 on the coarser mesh and 4.443 on the finer. The table shows how this sum and the oscillator strengths build up with the transitions' energy.

| Up to (eV) | ε₁(0) so far | Electrons' worth of strength |
| --- | --- | --- |
| 2 | 1.140 | 0.24 |
| 3 | 1.640 | 1.95 |
| 4 | 2.102 | 4.88 |
| 5 | 2.291 | 6.95 |
| 6 | 2.577 | 11.67 |
| 7 | 2.811 | 16.98 |
| 8 | 3.058 | 24.50 |
| 9 | 3.326 | 34.94 |
| 10 | 3.508 | 43.78 |
| 12 | 3.876 | 67.89 |
| 14 | 4.133 | 91.02 |
| 16 | 4.274 | 107.95 |
| 18 | 4.361 | 121.38 |
| 20 | 4.413 | 131.51 |
| 22 | 4.443 | 138.64 |
| 24 | 4.462 | 143.84 |
| 26 | 4.472 | 147.35 |
| 28 | 4.479 | 150.11 |
| 30 | 4.481 | 150.85 |
| all | 4.495 | 165.02 |

A complete set of bands would give about the cell's 260 electrons, so 95 are missing, all in transitions above 24.41 eV. One electron's strength at the energy ΔE adds (4π e² ħ²/mV)/ΔE² = 1.85 eV²/ΔE² to the static permittivity. So the permittivity here is too low, by at most 95 × 1.85/24.41² = 0.30, and by less as far as those transitions lie higher.

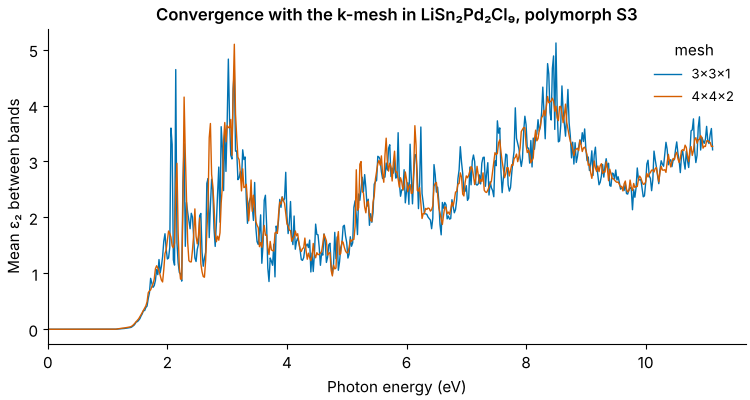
The mean ε₂ of transitions between bands on each k-mesh, as calculated, with no shift and no further smoothing.

#### The gap

The band edges were sought on the finer mesh and in a further run at the held density, at Γ and at the band edges' own points. These are VASP's levels in eV round the gap, where the edges and the least direct gap lie.

```
 k-point     2 :       0.5000    0.0000   -0.5000
  band No.  band energies     occupation
    129       1.0827      2.00000
    130       1.4575      2.00000
    131       2.7576      0.00000
    132       2.8288      0.00000
 k-point     1 :       0.0000    0.0000    0.0000
  band No.  band energies     occupation
    129       1.0682      2.00000
    130       1.4466      2.00000
    131       2.5692      0.00000
    132       2.7265      0.00000
```

So r²SCAN+rVV10 has the valence top at (0.5, 0, -0.5) and the conduction bottom at Γ, and its gap is 2.5692 − 1.4575 = 1.112 eV. The least direct gap is 1.123 eV, at Γ.

A semilocal functional tends to make gaps too narrow, so the levels were calculated again in the hybrid HSE06. A gap needs fewer k-points than a spectrum does. It was run at 500 eV on a 3×3×1 mesh, with the band edges' own points added at no weight where the mesh lacks them. r²SCAN was run first with the same settings and no rVV10, to give the starting orbitals and a gap to compare with.

```
 k-point     6 :       0.5000    0.0000   -0.5000
  band No.  band energies     occupation
    129       1.0937      2.00000
    130       1.4687      2.00000
    131       2.7698      0.00000
    132       2.8428      0.00000
 k-point     1 :       0.0000    0.0000    0.0000
  band No.  band energies     occupation
    129       1.0791      2.00000
    130       1.4579      2.00000
    131       2.5853      0.00000
    132       2.7429      0.00000
```

Its gap is 2.5853 − 1.4687 = 1.117 eV, and its least direct gap among these few points 1.127 eV. The hybrid then took these settings and cycles.

```
ENCUT = 500
NBANDS = 144
GGA = PE
LHFCALC = True
HFSCREEN = 0.20787
PRECFOCK = Fast
```

```
       N       E                     dE             d eps       ncg     rms          rms(c)
DAV:   1    -0.113085284683E+03   -0.11309E+03   -0.46126E+00  2976   0.131E+01    0.339E+00
DAV:   2    -0.113167166717E+03   -0.81882E-01   -0.51535E-01  3456   0.542E+00    0.278E+00
DAV:   3    -0.113174904045E+03   -0.77373E-02   -0.51337E-02  3120   0.164E+00    0.249E+00
DAV:   4    -0.113175402683E+03   -0.49864E-03   -0.89601E-03  2256   0.887E-01    0.185E+00
DAV:   5    -0.113175162841E+03    0.23984E-03   -0.18454E-03  1320   0.565E-01    0.141E+00
DAV:   6    -0.113174963521E+03    0.19932E-03   -0.91188E-04  1152   0.505E-01    0.107E+00
DAV:   7    -0.113174887956E+03    0.75565E-04   -0.88517E-04  1152   0.537E-01
   1 F= -.11317489E+03 E0= -.11317489E+03  d E =-.291259E-14
```

These are its levels at every point that was run.

```
 k-point     1 :       0.0000    0.0000    0.0000
  band No.  band energies     occupation
    129       0.3866      2.00000
    130       0.7423      2.00000
    131       2.8855      0.00000
    132       3.0660      0.00000
 k-point     2 :       0.3333    0.0000    0.0000
  band No.  band energies     occupation
    129       0.3918      2.00000
    130       0.7428      2.00000
    131       3.0314      0.00000
    132       3.1742      0.00000
 k-point     3 :       0.0000    0.3333    0.0000
  band No.  band energies     occupation
    129       0.1284      2.00000
    130       0.4418      2.00000
    131       3.0105      0.00000
    132       3.1249      0.00000
 k-point     4 :       0.3333    0.3333    0.0000
  band No.  band energies     occupation
    129       0.1335      2.00000
    130       0.4040      2.00000
    131       2.9562      0.00000
    132       3.0927      0.00000
 k-point     5 :      -0.3333    0.3333    0.0000
  band No.  band energies     occupation
    129       0.1566      2.00000
    130       0.4088      2.00000
    131       3.0463      0.00000
    132       3.1542      0.00000
 k-point     6 :       0.5000    0.0000   -0.5000
  band No.  band energies     occupation
    129       0.3996      2.00000
    130       0.7448      2.00000
    131       3.0772      0.00000
    132       3.1920      0.00000
```

The valence top lies at (0.5, 0, -0.5) and the conduction bottom at Γ, so the gap is 2.8855 − 0.7448 = 2.141 eV. Among these points the least direct gap is 2.143 eV, at Γ. At the same settings the hybrid thus changes the gap by +1.024 eV. Those settings, with no rVV10, a lower cutoff and fewer points, take the gap from r²SCAN+rVV10's 1.112 to 1.117 eV, which no error bar here covers. Against the gap of the spectrum's own bands, HSE06's lies 2.1407 − 1.1117 = 1.0290 eV higher. Moving all their empty levels up by that puts their least direct gap at 1.123 + 1.029 = 2.15 eV.

For an error bar both were run again on a 2×2×1 mesh. First r²SCAN, then HSE06:

```
 k-point     5 :       0.5000    0.0000   -0.5000
  band No.  band energies     occupation
    129       1.0975      2.00000
    130       1.4691      2.00000
    131       2.7712      0.00000
    132       2.8453      0.00000
 k-point     1 :       0.0000    0.0000    0.0000
  band No.  band energies     occupation
    129       1.0828      2.00000
    130       1.4584      2.00000
    131       2.5862      0.00000
    132       2.7451      0.00000
```

```
 k-point     5 :       0.5000    0.0000   -0.5000
  band No.  band energies     occupation
    129       0.3976      2.00000
    130       0.7413      2.00000
    131       3.0801      0.00000
    132       3.1941      0.00000
 k-point     1 :       0.0000    0.0000    0.0000
  band No.  band energies     occupation
    129       0.3852      2.00000
    130       0.7394      2.00000
    131       2.8880      0.00000
    132       3.0688      0.00000
```

Here the gaps are 2.5862 − 1.4691 = 1.117 eV and 2.8880 − 0.7413 = 2.147 eV, so the hybrid's change is +1.030 eV. HSE06's gaps on the two meshes differ by |2.1407 − 2.1467| = 0.0060 eV.

Heavy atoms' orbitals make up part of the band edges, so r²SCAN was also run with spinors and spin–orbit coupling, self-consistently on a 2×2×1 mesh with the band edges' own points added. Without the coupling it gave edges that are already printed above. These are the edges with it, where each level holds one electron.

```
 k-point     5 :       0.5000    0.0000   -0.5000
  band No.  band energies     occupation
    257       1.1107      1.00000
    258       1.1107      1.00000
    259       1.4812      1.00000
    260       1.4812      1.00000
    261       2.7728      0.00000
    262       2.7728      0.00000
    263       2.8521      0.00000
    264       2.8521      0.00000
 k-point     1 :       0.0000    0.0000    0.0000
  band No.  band energies     occupation
    257       1.0972      1.00000
    258       1.0973      1.00000
    259       1.4676      1.00000
    260       1.4676      1.00000
    261       2.5893      0.00000
    262       2.5893      0.00000
    263       2.7506      0.00000
    264       2.7506      0.00000
```

The gap goes from 2.5862 − 1.4691 = 1.117 eV to 2.5893 − 1.4812 = 1.108 eV, a change of -0.009 eV. Added to HSE06's gap, that gives 2.13 eV. The spectrum below leaves the coupling out.

#### Which transitions are allowed

A transition's oscillator strength along an axis is f = ΔE |r|² / (ħ²/2m), with r the dipole between its two states, read from VASP's file WAVEDER. It is added up over degenerate levels, for one spin. ħ²/2m is 3.810 eV Å². Here and below, physical constants are CODATA's. V1 is the highest filled band and C1 the lowest empty one. Here a transition counts as allowed if f reaches 0.05 along some axis, as forbidden if it stays under 0.001, and as weak in between. These are the lowest at the points of the further run, among those from at most the 11 highest filled bands to at most the 7 lowest empty ones, with r²SCAN+rVV10's own energies.

At Γ:

| ΔE (eV) | From | To | r² along x, y, z (Å²) | f along x | f along y | f along z | Kind |
| --- | --- | --- | --- | --- | --- | --- | --- |
| 1.123 | V1 (Pd d 83% and Cl p 10%) | C1 (Pd d 53%, Cl p 27% and Sn s 14%) | 0.0001, 0.0050, 0.0194 | 0.0000 | 0.0015 | 0.0057 | weak |
| 1.280 | V1 (Pd d 83% and Cl p 10%) | C2 (Pd d 53%, Cl p 28% and Sn s 14%) | 0.0001, 0.0000, 0.0005 | 0.0000 | 0.0000 | 0.0002 | forbidden |
| 1.393 | V1 (Pd d 83% and Cl p 10%) | C3 (Pd d 52%, Cl p 29% and Sn s 14%) | 0.0016, 0.0003, 0.0407 | 0.0006 | 0.0001 | 0.0149 | weak |
| 1.501 | V2 (Pd d 82% and Cl p 11%) | C1 (Pd d 53%, Cl p 27% and Sn s 14%) | 0.0616, 0.1647, 0.0236 | 0.0243 | 0.0649 | 0.0093 | allowed |
| 1.658 | V2 (Pd d 82% and Cl p 11%) | C2 (Pd d 53%, Cl p 28% and Sn s 14%) | 0.0010, 0.0251, 0.1075 | 0.0004 | 0.0109 | 0.0468 | weak |
| 1.680 | V1 (Pd d 83% and Cl p 10%) | C4 (Pd d 49%, Cl p 30% and Sn s 16%) | 0.0109, 0.0008, 0.1398 | 0.0048 | 0.0004 | 0.0616 | allowed |
| 1.771 | V2 (Pd d 82% and Cl p 11%) | C3 (Pd d 52%, Cl p 29% and Sn s 14%) | 0.0098, 0.0126, 0.0322 | 0.0045 | 0.0058 | 0.0150 | weak |
| 1.781 | V3 (Pd d 70% and Cl p 24%) | C1 (Pd d 53%, Cl p 27% and Sn s 14%) | 0.0039, 0.0000, 0.3474 | 0.0018 | 0.0000 | 0.1624 | allowed |
| 1.902 | V4 (Pd d 70% and Cl p 26%) | C1 (Pd d 53%, Cl p 27% and Sn s 14%) | 0.0005, 0.0006, 0.2234 | 0.0002 | 0.0003 | 0.1115 | allowed |
| 1.939 | V3 (Pd d 70% and Cl p 24%) | C2 (Pd d 53%, Cl p 28% and Sn s 14%) | 0.0046, 0.0000, 0.1245 | 0.0023 | 0.0000 | 0.0633 | allowed |
| 2.051 | V3 (Pd d 70% and Cl p 24%) | C3 (Pd d 52%, Cl p 29% and Sn s 14%) | 0.0020, 0.0012, 0.0103 | 0.0010 | 0.0006 | 0.0056 | weak |
| 2.058 | V2 (Pd d 82% and Cl p 11%) | C4 (Pd d 49%, Cl p 30% and Sn s 16%) | 0.0077, 0.0010, 0.0002 | 0.0041 | 0.0005 | 0.0001 | weak |

At (0.5, 0, -0.5):

| ΔE (eV) | From | To | r² along x, y, z (Å²) | f along x | f along y | f along z | Kind |
| --- | --- | --- | --- | --- | --- | --- | --- |
| 1.300 | V1 (Pd d 84% and Cl p 10%) | C1 (Pd d 48%, Cl p 31% and Sn s 16%) | 0.0002, 0.0025, 0.0046 | 0.0001 | 0.0008 | 0.0016 | weak |
| 1.371 | V1 (Pd d 84% and Cl p 10%) | C2 (Pd d 52%, Cl p 29% and Sn s 15%) | 0.0050, 0.0016, 0.0249 | 0.0018 | 0.0006 | 0.0090 | weak |
| 1.501 | V1 (Pd d 84% and Cl p 10%) | C3 (Pd d 51%, Cl p 31% and Sn s 14%) | 0.1004, 0.0440, 0.0157 | 0.0396 | 0.0174 | 0.0062 | weak |
| 1.658 | V1 (Pd d 84% and Cl p 10%) | C4 (Pd d 49%, Cl p 29% and Sn s 18%) | 0.0127, 0.0014, 0.1460 | 0.0055 | 0.0006 | 0.0635 | allowed |
| 1.675 | V2 (Pd d 82% and Cl p 11%) | C1 (Pd d 48%, Cl p 31% and Sn s 16%) | 0.0468, 0.2303, 0.0006 | 0.0206 | 0.1013 | 0.0003 | allowed |
| 1.746 | V2 (Pd d 82% and Cl p 11%) | C2 (Pd d 52%, Cl p 29% and Sn s 15%) | 0.0045, 0.0809, 0.1543 | 0.0021 | 0.0371 | 0.0707 | allowed |
| 1.876 | V2 (Pd d 82% and Cl p 11%) | C3 (Pd d 51%, Cl p 31% and Sn s 14%) | 0.0007, 0.0014, 0.0052 | 0.0004 | 0.0007 | 0.0026 | weak |
| 1.948 | V3 (Pd d 70% and Cl p 23%) | C1 (Pd d 48%, Cl p 31% and Sn s 16%) | 0.0137, 0.0003, 0.0034 | 0.0070 | 0.0002 | 0.0018 | weak |
| 2.020 | V3 (Pd d 70% and Cl p 23%) | C2 (Pd d 52%, Cl p 29% and Sn s 15%) | 0.0013, 0.0007, 0.0011 | 0.0007 | 0.0004 | 0.0006 | forbidden |
| 2.033 | V2 (Pd d 82% and Cl p 11%) | C4 (Pd d 49%, Cl p 29% and Sn s 18%) | 0.0001, 0.0080, 0.0054 | 0.0001 | 0.0043 | 0.0029 | weak |
| 2.047 | V4 (Pd d 67% and Cl p 30%) | C1 (Pd d 48%, Cl p 31% and Sn s 16%) | 0.0070, 0.0013, 0.0021 | 0.0037 | 0.0007 | 0.0011 | weak |
| 2.118 | V4 (Pd d 67% and Cl p 30%) | C2 (Pd d 52%, Cl p 29% and Sn s 15%) | 0.0001, 0.0003, 0.0021 | 0.0000 | 0.0002 | 0.0012 | weak |

The lowest transition, at Γ, goes from Pd d 83% and Cl p 10% to Pd d 53%, Cl p 27% and Sn s 14%. It is weak, with f = 0.006 along z. The lowest allowed one at the points listed lies 0.378 eV higher, at Γ.

#### The spectrum

These are rows of VASP's imaginary part, every 0.1 eV and then every 0.5, on the 4×4×2 mesh, from just under the gap, before any shift.

```
  frequency dependent IMAGINARY DIELECTRIC FUNCTION (independent particle, no local field effects) density-density
     E(ev)      X         Y         Z        XY        YZ        ZX
    0.900000    0.000000    0.000000    0.000000    0.000000    0.000000    0.000000
    1.000000    0.000000    0.000000    0.000000    0.000000    0.000000    0.000000
    1.100000    0.000000    0.000000    0.000000    0.000000    0.000000    0.000000
    1.200000    0.001107    0.004938    0.032668   -0.000917   -0.004219    0.000863
    1.300000    0.004445    0.014919    0.065271   -0.003347   -0.005048    0.000799
    1.400000    0.019766    0.036348    0.100003   -0.007611   -0.002482   -0.016069
    1.500000    0.161868    0.155451    0.183937    0.008787   -0.036398   -0.093185
    1.600000    0.271494    0.422947    0.325674    0.112751   -0.148141   -0.176821
    1.700000    0.415153    0.713243    0.924385    0.252127   -0.214336   -0.299061
    1.800000    0.562511    0.817558    1.887449    0.322940   -0.362250   -0.324584
    1.900000    0.387441    0.755711    1.488206    0.276145   -0.249878   -0.261817
    2.000000    0.779436    1.195787    2.758046    0.199767   -0.405677   -0.301585
    2.100000    0.766531    1.005473    2.605771   -0.224678    0.039054   -0.467722
    2.200000    0.628091    1.205085    1.657687   -0.313720   -0.249409    0.359670
    2.300000    1.530920    4.021952    5.043715    0.311081   -0.195817    0.394907
    2.400000    0.590120    1.100308    1.850214   -0.258971    0.273227   -0.612616
    2.500000    1.000864    1.323103    2.195650    0.023353    0.022712   -0.289086
    2.600000    0.419765    1.014181    1.393379    0.207689   -0.018598   -0.199602
    2.700000    2.819921    5.208365    2.236062    2.282586    0.255536    0.179807
    2.800000    1.349019    0.916127    2.871534    0.266554   -0.101887   -1.017213
    2.900000    1.351532    1.605520    3.835183    0.209183   -0.419412   -1.102262
    3.000000    1.044800    3.500334    6.781834    0.860414   -0.711526   -1.106322
    3.100000    2.603497    2.055742    8.313283    0.851813   -1.439130   -2.356365
    3.200000    2.476839    1.419361    5.252931    0.328830   -1.409405   -1.756417
    3.300000    2.063349    1.251082    4.418611    0.223096   -0.888025   -1.327404
    3.400000    2.223416    0.884454    4.656123    0.247128   -0.899002   -1.427232
    3.500000    1.496803    1.103148    3.027380    0.188364   -1.044834   -0.705668
    3.600000    1.276863    1.145742    2.835050    0.291795   -0.740584   -0.931318
    3.700000    0.910048    0.901762    1.933122    0.158806   -0.477052   -0.417753
    3.800000    1.101708    1.609246    2.628914    0.220065   -0.268127   -0.359788
    3.900000    0.930185    3.269671    2.187650    0.591368    0.516028   -0.177464
    4.000000    0.948203    3.087881    1.625991    0.724346    0.360275   -0.038754
    4.100000    0.723356    2.552224    1.715921    0.544459    0.385946   -0.022847
    4.200000    0.707075    2.404421    1.376328    0.540530    0.312882    0.066340
    4.300000    0.966487    2.423261    1.736610    0.637980    0.298651   -0.007416
    4.400000    1.005780    1.628627    0.978978    0.205408    0.267337   -0.045947
    4.500000    1.783195    1.163716    1.215552   -0.256767   -0.092538    0.167113
    4.600000    2.160765    0.940152    1.449795   -0.101265   -0.044125    0.341284
    4.700000    1.650268    1.249514    1.212867   -0.135831   -0.126295   -0.048192
    4.800000    1.064951    0.916476    1.210164   -0.177376   -0.168202   -0.149078
    4.900000    0.915373    1.444277    1.669402   -0.359758   -0.288133    0.047481
    5.000000    1.138945    1.444499    1.601800   -0.555774   -0.111907    0.096332
    5.100000    1.328194    1.953772    1.555747   -0.518337   -0.127116    0.136928
    5.200000    2.318702    2.186591    1.960563   -0.534590   -0.217868   -0.190255
    5.300000    2.446778    2.259983    1.856286   -0.543924    0.323998   -0.194964
    5.400000    1.946912    2.182628    1.706327   -0.580633    0.278961    0.082066
    5.500000    2.969412    3.050469    2.409898   -0.867895    0.026985    0.621714
    5.600000    3.046266    2.896777    2.380971   -0.574362    0.278161    0.751239
    5.700000    3.015162    3.507058    1.811169   -0.356489    0.284106    0.418307
    5.800000    2.785711    4.095550    2.577923   -0.100008    0.218448   -0.405997
    5.900000    2.489713    3.530449    2.028967   -0.512046   -0.179202   -0.236735
    6.000000    2.590665    3.748564    1.703571   -0.813330    0.236904   -0.275721
    6.100000    2.432504    3.180717    1.655679   -0.617538   -0.113929   -0.372340
    6.200000    2.689858    3.024034    1.787786   -0.941422    0.154000   -0.486133
    6.300000    2.048902    2.569414    1.583097   -0.240020    0.105888   -0.099008
    6.400000    2.101146    2.520524    1.642035   -0.547595    0.079001   -0.081835
    6.500000    2.861036    3.287926    1.900166    0.375725   -0.488080   -0.212877
    6.600000    1.892928    2.178522    1.483358    0.104816   -0.063530    0.003206
    6.700000    2.085931    2.696484    1.579263   -0.111490   -0.098117    0.095912
    6.800000    2.518918    2.760592    1.568817   -0.036077   -0.028924    0.097331
    6.900000    2.819715    3.381264    2.249942    0.214881    0.172885    0.250971
    7.000000    2.949938    2.989906    2.265539    0.373425    0.305963    0.279748
    7.100000    2.821597    3.259971    2.374042    0.271145   -0.067966    0.189511
    7.200000    2.599951    3.397283    2.307297    0.337186    0.052400    0.367626
    7.300000    2.509688    2.786097    2.098934    0.198696    0.200487    0.214856
    7.400000    2.511483    3.098171    2.166355    0.087939    0.211643    0.227565
    7.500000    3.360818    3.684396    2.376784   -0.226177    0.120555   -0.006257
    7.600000    3.687471    2.743304    2.470177   -0.189030    0.280031    0.339164
    7.700000    3.011878    3.028645    2.523545    0.130581    0.346090    0.007525
    7.800000    3.092773    3.121580    3.112373    0.007532    0.578798    0.087243
    7.900000    3.202533    3.425911    2.964676   -0.003547    0.438255    0.247620
    8.000000    2.948231    3.759716    2.956770   -0.244794    0.085600    0.299633
    8.100000    2.899190    3.283944    2.909330    0.180403    0.161595    0.090309
    8.200000    3.403655    3.614269    3.153144    0.020263    0.183285   -0.028765
    8.300000    3.539099    4.749540    3.665287   -0.151396    0.167249    0.113160
    8.400000    3.956053    4.528207    3.752953   -0.214016   -0.132864   -0.013414
    8.500000    4.207946    3.937526    3.872816    0.128080    0.187765    0.180254
    8.600000    4.578060    3.503053    3.451959    0.141705   -0.111725   -0.105043
    8.700000    4.157403    3.642398    3.079385    0.220498    0.280042    0.491909
    8.800000    3.344359    2.839967    3.058576    0.179915    0.158263   -0.110747
    8.900000    3.515311    3.131116    3.606816    0.389445    0.170134   -0.236684
    9.000000    3.082434    2.919817    3.469588   -0.082469    0.066761   -0.365642
    9.100000    2.660192    2.442300    2.949978    0.161358   -0.035106   -0.172631
    9.200000    3.125250    2.551117    3.140158    0.082708    0.093998    0.151406
    9.300000    3.010484    2.516778    3.046225    0.200969   -0.052069   -0.063802
    9.400000    2.876940    2.843834    3.041700    0.104665   -0.144508   -0.220743
    9.500000    2.735029    2.541116    2.670751    0.250832   -0.002091   -0.017590
    9.600000    2.683491    2.456846    2.617550    0.221945    0.114872   -0.039973
    9.700000    2.548081    2.299895    2.623046    0.130734    0.030022    0.081845
    9.800000    2.570253    2.534945    2.803142    0.131432    0.111814    0.005039
    9.900000    2.943249    2.675827    2.575527    0.275295    0.008692    0.007661
   10.000000    2.592469    2.533603    2.659667    0.006277   -0.108831    0.039369
   10.100000    3.048646    2.779033    2.706920    0.150519   -0.047415   -0.072475
   10.200000    2.852620    2.736251    2.701353    0.099482   -0.157112    0.038900
   10.300000    3.019507    2.815714    2.703366    0.001870   -0.127262    0.091708
   10.400000    2.902502    3.204898    2.816306   -0.041855   -0.209436    0.035385
   10.500000    3.168041    3.388709    2.827160   -0.151926   -0.151443    0.070668
   10.600000    3.332268    3.368634    2.857283    0.114462   -0.299581   -0.058453
   10.700000    3.094475    3.428052    2.811131   -0.098573   -0.086305   -0.025761
   10.800000    3.278908    3.496360    2.828420   -0.113602   -0.037160   -0.175523
   10.900000    3.698612    3.718161    2.780320   -0.044187   -0.007131   -0.006366
   11.000000    3.520484    3.424015    2.802085    0.034620   -0.093022   -0.055779
   11.100000    3.526549    3.361727    2.909322    0.051141   -0.072121   -0.055406
   11.500000    3.444361    3.737321    3.043316    0.207694    0.157698    0.200025
   12.000000    3.361080    2.918767    3.101958   -0.030466    0.013561   -0.019724
   12.500000    3.131048    2.669918    2.849597   -0.127101    0.011166   -0.045599
   13.000000    2.557877    2.518985    2.642775   -0.125654    0.016245   -0.023700
   13.500000    2.261257    2.328394    2.410901    0.116165    0.077924    0.097137
   14.000000    2.004449    1.806941    2.180914    0.004858   -0.045643    0.066041
   14.500000    1.742800    1.733112    1.858686    0.049505   -0.073944    0.004429
   15.000000    1.656110    1.663038    1.768157    0.035939   -0.137572   -0.016142
   15.500000    1.463892    1.472375    1.451077    0.042943    0.021519    0.012979
   16.000000    1.307613    1.363583    1.339489    0.028891   -0.021388   -0.037935
   16.500000    1.202021    1.157948    1.240731   -0.022403    0.008063    0.018563
   17.000000    1.168500    1.191900    1.155732    0.015369   -0.009138    0.073382
   17.500000    1.033878    1.079730    1.079041    0.002314   -0.009549    0.011925
   18.000000    0.986737    0.947430    1.025568    0.012339   -0.000351    0.033248
   18.500000    0.847287    0.834358    0.877644    0.008244   -0.010099   -0.019686
   19.000000    0.780805    0.772387    0.806014    0.017370   -0.004602    0.024470
   19.500000    0.660650    0.658835    0.725946   -0.021634    0.031981    0.015448
   20.000000    0.606347    0.579496    0.650224   -0.006073   -0.003191   -0.014997
   20.500000    0.569645    0.555055    0.567921   -0.019366    0.005956    0.017662
   21.000000    0.469050    0.459309    0.515827    0.008574   -0.008472    0.021119
   21.500000    0.415203    0.421933    0.450383   -0.006311   -0.006133    0.010523
   22.000000    0.379162    0.394852    0.414755   -0.012635   -0.001896    0.005911
   22.500000    0.348505    0.343291    0.364875   -0.000222    0.003079    0.025170
   23.000000    0.326672    0.323537    0.347309   -0.009548   -0.003169   -0.000081
   23.500000    0.280354    0.286790    0.328063   -0.003125   -0.004929   -0.000381
```

Every transition under 30 eV was moved up by the 1.029 eV that brings the gap to HSE06's, with its dipole kept, and ε₁ was found again. That takes the mean static permittivity from 4.49 to 3.93, with principal values from 3.57 to 4.32.

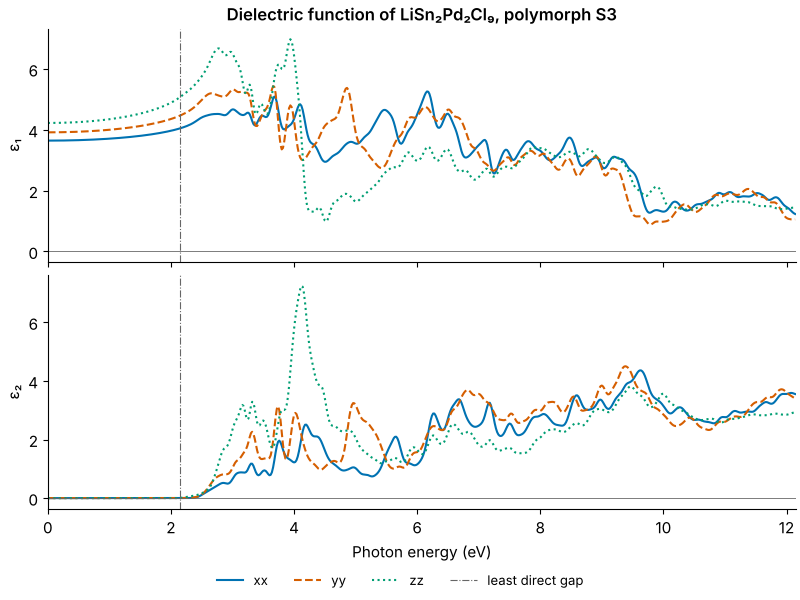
The real (top) and imaginary (bottom) diagonal parts of the dielectric tensor from independent transitions in r²SCAN+rVV10, moved up by 1.03 eV to HSE06's gap, smoothed by 0.05 eV.

The table gives the tensor that results, in the axes above, each value as a mean over 0.02 eV. The complex index is n + ik = √ε, the absorption coefficient is α = 4πk/λ, and the reflectance face on is |(√ε − 1)/(√ε + 1)|². In the table n, k and α are those of the mean of the tensor's diagonal, and R is the mean over its three principal polarisations.

| Energy (eV) | ε₁ xx | ε₁ yy | ε₁ zz | ε₁ xy | ε₁ xz | ε₁ yz | ε₂ xx | ε₂ yy | ε₂ zz | ε₂ xy | ε₂ xz | ε₂ yz | n | k | α (1/µm) | R (%) |
| --- | --- | --- | --- | --- | --- | --- | --- | --- | --- | --- | --- | --- | --- | --- | --- | --- |
| 0.0 | 3.65 | 3.92 | 4.23 | 0.08 | -0.22 | -0.08 | 0.00 | 0.00 | 0.00 | 0.00 | 0.00 | 0.00 | 1.982 | 0.000 | 0.00 | 10.8 |
| 0.5 | 3.66 | 3.94 | 4.25 | 0.08 | -0.22 | -0.08 | 0.00 | 0.00 | 0.00 | 0.00 | 0.00 | 0.00 | 1.988 | 0.000 | 0.00 | 10.9 |
| 1.0 | 3.71 | 4.00 | 4.35 | 0.08 | -0.23 | -0.09 | 0.00 | 0.00 | 0.00 | 0.00 | 0.00 | 0.00 | 2.005 | 0.000 | 0.00 | 11.2 |
| 1.2 | 3.74 | 4.04 | 4.41 | 0.09 | -0.24 | -0.10 | 0.00 | 0.00 | 0.00 | 0.00 | 0.00 | 0.00 | 2.016 | 0.000 | 0.00 | 11.3 |
| 1.3 | 3.76 | 4.07 | 4.44 | 0.09 | -0.25 | -0.10 | 0.00 | 0.00 | 0.00 | 0.00 | 0.00 | 0.00 | 2.022 | 0.000 | 0.00 | 11.4 |
| 1.4 | 3.78 | 4.09 | 4.49 | 0.09 | -0.25 | -0.10 | 0.00 | 0.00 | 0.00 | 0.00 | 0.00 | 0.00 | 2.030 | 0.000 | 0.00 | 11.5 |
| 1.5 | 3.80 | 4.12 | 4.53 | 0.10 | -0.26 | -0.11 | 0.00 | 0.00 | 0.00 | 0.00 | 0.00 | 0.00 | 2.038 | 0.000 | 0.00 | 11.6 |
| 1.6 | 3.83 | 4.16 | 4.58 | 0.10 | -0.27 | -0.11 | 0.00 | 0.00 | 0.00 | 0.00 | 0.00 | 0.00 | 2.047 | 0.000 | 0.00 | 11.8 |
| 1.7 | 3.86 | 4.20 | 4.64 | 0.10 | -0.28 | -0.11 | 0.00 | 0.00 | 0.00 | 0.00 | 0.00 | 0.00 | 2.057 | 0.000 | 0.00 | 11.9 |
| 1.8 | 3.89 | 4.24 | 4.71 | 0.11 | -0.29 | -0.12 | 0.00 | 0.00 | 0.00 | 0.00 | 0.00 | 0.00 | 2.069 | 0.000 | 0.00 | 12.1 |
| 1.9 | 3.93 | 4.29 | 4.79 | 0.12 | -0.30 | -0.13 | 0.00 | 0.00 | 0.00 | 0.00 | 0.00 | 0.00 | 2.083 | 0.000 | 0.00 | 12.3 |
| 2.0 | 3.97 | 4.35 | 4.89 | 0.12 | -0.31 | -0.14 | 0.00 | 0.00 | 0.00 | 0.00 | 0.00 | 0.00 | 2.098 | 0.000 | 0.00 | 12.5 |
| 2.1 | 4.02 | 4.43 | 5.00 | 0.13 | -0.33 | -0.15 | 0.00 | 0.00 | 0.00 | 0.00 | 0.00 | 0.00 | 2.117 | 0.000 | 0.00 | 12.8 |
| 2.2 | 4.08 | 4.51 | 5.16 | 0.14 | -0.35 | -0.16 | 0.00 | 0.00 | 0.02 | 0.00 | 0.00 | 0.00 | 2.141 | 0.002 | 0.04 | 13.1 |
| 2.3 | 4.16 | 4.62 | 5.31 | 0.16 | -0.39 | -0.18 | 0.00 | 0.01 | 0.05 | 0.00 | 0.00 | -0.01 | 2.167 | 0.005 | 0.12 | 13.5 |
| 2.4 | 4.27 | 4.77 | 5.50 | 0.18 | -0.44 | -0.21 | 0.01 | 0.03 | 0.09 | -0.01 | -0.01 | 0.00 | 2.201 | 0.009 | 0.23 | 14.0 |
| 2.5 | 4.42 | 4.98 | 5.74 | 0.24 | -0.50 | -0.26 | 0.11 | 0.12 | 0.16 | 0.00 | -0.07 | -0.03 | 2.247 | 0.029 | 0.72 | 14.6 |
| 2.6 | 4.48 | 5.19 | 6.07 | 0.32 | -0.53 | -0.32 | 0.23 | 0.33 | 0.28 | 0.07 | -0.15 | -0.11 | 2.291 | 0.062 | 1.62 | 15.3 |
| 2.7 | 4.53 | 5.20 | 6.67 | 0.29 | -0.54 | -0.29 | 0.38 | 0.68 | 0.68 | 0.23 | -0.26 | -0.20 | 2.341 | 0.124 | 3.38 | 16.0 |
| 2.8 | 4.55 | 5.10 | 6.84 | 0.21 | -0.45 | -0.23 | 0.48 | 0.78 | 1.31 | 0.28 | -0.31 | -0.34 | 2.352 | 0.182 | 5.17 | 16.3 |
| 2.9 | 4.40 | 5.04 | 6.20 | 0.01 | -0.32 | -0.05 | 0.50 | 0.82 | 1.68 | 0.33 | -0.32 | -0.30 | 2.294 | 0.218 | 6.40 | 15.7 |
| 3.0 | 4.77 | 5.44 | 6.69 | -0.09 | -0.42 | -0.10 | 0.65 | 0.96 | 2.57 | 0.24 | -0.24 | -0.29 | 2.391 | 0.291 | 8.85 | 17.4 |
| 3.1 | 4.44 | 4.96 | 6.04 | -0.31 | -0.15 | 0.27 | 0.88 | 1.21 | 2.59 | -0.13 | -0.50 | -0.08 | 2.294 | 0.340 | 10.68 | 16.3 |
| 3.2 | 4.24 | 4.77 | 3.81 | 0.04 | 0.17 | 0.08 | 0.94 | 1.77 | 4.15 | -0.26 | 0.08 | -0.30 | 2.135 | 0.536 | 17.37 | 16.4 |
| 3.3 | 4.82 | 5.66 | 7.19 | 0.48 | -0.28 | 0.20 | 2.11 | 2.82 | 4.87 | 0.16 | 1.96 | 0.04 | 2.512 | 0.650 | 21.75 | 21.3 |
| 3.4 | 4.23 | 3.99 | 4.40 | 0.14 | -1.07 | -0.14 | 0.65 | 1.35 | 1.65 | -0.17 | -0.41 | 0.23 | 2.072 | 0.293 | 10.11 | 12.8 |
| 3.5 | 4.50 | 4.57 | 4.36 | 0.64 | -0.20 | -0.42 | 1.11 | 1.34 | 3.19 | -0.13 | -0.58 | 0.16 | 2.160 | 0.435 | 15.44 | 15.5 |
| 3.6 | 4.31 | 4.63 | 4.20 | 0.67 | -0.73 | -0.39 | 0.54 | 1.13 | 1.61 | 0.21 | -0.17 | -0.01 | 2.109 | 0.259 | 9.45 | 13.2 |
| 3.7 | 5.69 | 6.48 | 6.16 | 1.09 | -0.86 | -0.25 | 1.46 | 2.82 | 1.69 | 1.09 | -0.19 | -0.28 | 2.503 | 0.397 | 14.91 | 19.2 |
| 3.8 | 3.82 | 2.51 | 5.69 | -0.55 | -1.04 | -0.48 | 1.77 | 1.81 | 3.55 | 0.46 | -1.17 | 0.01 | 2.082 | 0.570 | 21.96 | 15.0 |
| 3.9 | 4.13 | 4.73 | 6.94 | -0.06 | -1.07 | -0.79 | 1.34 | 0.98 | 2.67 | 0.18 | -0.75 | -0.09 | 2.323 | 0.358 | 14.17 | 16.3 |
| 4.0 | 4.15 | 4.35 | 6.35 | 0.43 | -0.61 | -1.21 | 1.06 | 3.47 | 5.99 | 0.48 | -1.18 | -0.21 | 2.347 | 0.747 | 30.29 | 19.8 |
| 4.1 | 5.14 | 2.81 | 4.71 | -0.10 | -1.15 | -0.77 | 1.51 | 2.13 | 6.55 | 0.66 | -1.46 | -1.27 | 2.195 | 0.774 | 32.17 | 18.2 |
| 4.2 | 3.78 | 3.06 | 1.00 | -0.45 | 0.82 | -0.10 | 2.64 | 1.40 | 5.66 | 0.44 | -2.47 | -1.22 | 1.840 | 0.879 | 37.43 | 18.4 |
| 4.3 | 3.57 | 3.50 | 1.32 | -0.30 | 0.76 | 0.39 | 2.02 | 1.19 | 4.85 | 0.18 | -1.27 | -1.06 | 1.826 | 0.735 | 32.03 | 17.3 |
| 4.4 | 3.33 | 3.64 | 2.07 | -0.20 | 0.68 | 0.05 | 2.18 | 0.86 | 3.23 | 0.22 | -1.14 | -0.72 | 1.827 | 0.572 | 25.51 | 14.4 |
| 4.5 | 2.88 | 4.18 | 0.60 | -0.09 | 1.01 | 0.51 | 1.58 | 1.09 | 3.49 | 0.06 | -0.57 | -1.15 | 1.708 | 0.601 | 27.40 | 16.3 |
| 4.6 | 3.14 | 4.26 | 1.65 | -0.01 | 0.67 | 0.69 | 1.15 | 1.23 | 2.13 | 0.13 | -0.54 | -0.66 | 1.787 | 0.420 | 19.60 | 12.6 |
| 4.7 | 3.20 | 4.21 | 1.52 | -0.12 | 0.91 | 0.98 | 1.06 | 1.20 | 2.42 | 0.13 | -0.46 | -0.70 | 1.781 | 0.439 | 20.89 | 13.8 |
| 4.8 | 3.50 | 5.13 | 1.96 | 0.02 | 0.89 | 1.18 | 0.84 | 1.28 | 2.09 | 0.16 | -0.35 | -0.36 | 1.914 | 0.366 | 17.83 | 13.6 |
| 4.9 | 3.63 | 5.51 | 1.96 | 0.19 | 0.80 | 1.13 | 0.99 | 3.25 | 2.29 | 0.59 | 0.01 | 0.58 | 1.999 | 0.545 | 27.05 | 14.7 |
| 5.0 | 3.49 | 3.74 | 1.45 | -0.21 | 0.80 | 0.67 | 1.14 | 3.20 | 2.12 | 0.64 | -0.23 | 0.29 | 1.803 | 0.597 | 30.27 | 14.1 |
| 5.1 | 3.62 | 3.40 | 1.76 | -0.40 | 0.55 | 0.43 | 0.77 | 2.61 | 1.60 | 0.60 | 0.01 | 0.43 | 1.773 | 0.468 | 24.19 | 11.4 |
| 5.2 | 3.82 | 3.16 | 1.96 | -0.52 | 0.65 | 0.22 | 0.85 | 2.68 | 1.55 | 0.58 | -0.05 | 0.37 | 1.790 | 0.472 | 24.90 | 11.7 |
| 5.3 | 4.24 | 3.03 | 2.27 | -0.64 | 0.42 | 0.14 | 0.71 | 2.30 | 1.35 | 0.58 | 0.08 | 0.39 | 1.826 | 0.397 | 21.34 | 11.3 |
| 5.4 | 4.56 | 2.69 | 2.37 | -1.00 | 0.43 | -0.07 | 0.93 | 1.90 | 1.12 | 0.40 | -0.05 | 0.30 | 1.826 | 0.361 | 19.76 | 10.9 |
| 5.5 | 4.67 | 2.82 | 2.52 | -0.93 | 0.58 | -0.09 | 1.53 | 1.15 | 1.24 | -0.15 | 0.16 | -0.10 | 1.860 | 0.351 | 19.58 | 10.2 |
| 5.6 | 4.49 | 3.39 | 2.86 | -0.49 | 0.36 | 0.09 | 1.87 | 0.96 | 1.30 | -0.27 | 0.37 | -0.09 | 1.927 | 0.357 | 20.28 | 11.2 |
| 5.7 | 3.35 | 3.81 | 2.66 | -0.75 | -0.09 | -0.10 | 2.06 | 1.15 | 1.11 | 0.08 | 0.23 | 0.21 | 1.850 | 0.389 | 22.49 | 10.7 |
| 5.8 | 3.80 | 4.06 | 3.20 | -0.69 | 0.10 | -0.06 | 1.12 | 0.91 | 1.15 | -0.23 | -0.18 | -0.09 | 1.939 | 0.273 | 16.07 | 10.9 |
| 5.9 | 3.87 | 4.38 | 3.03 | -0.67 | 0.45 | 0.11 | 1.21 | 1.50 | 1.85 | -0.42 | -0.08 | -0.27 | 1.977 | 0.384 | 22.98 | 12.4 |
| 6.0 | 4.48 | 4.32 | 2.84 | -0.55 | 0.24 | 0.37 | 1.13 | 1.52 | 1.64 | -0.58 | 0.16 | -0.17 | 2.002 | 0.357 | 21.69 | 12.5 |
| 6.1 | 4.90 | 4.75 | 3.21 | -0.39 | 0.21 | 0.25 | 1.46 | 1.92 | 1.38 | -0.46 | 0.00 | 0.03 | 2.104 | 0.377 | 23.30 | 13.8 |
| 6.2 | 5.08 | 4.49 | 3.46 | -0.59 | -0.02 | 0.21 | 2.69 | 2.59 | 2.08 | -0.07 | 0.17 | 0.05 | 2.160 | 0.568 | 35.69 | 16.1 |
| 6.3 | 3.86 | 4.24 | 2.73 | -0.33 | 0.31 | 0.59 | 2.75 | 2.60 | 2.00 | -0.60 | -0.35 | 0.29 | 1.996 | 0.613 | 39.16 | 14.6 |
| 6.4 | 3.91 | 4.28 | 3.02 | -0.18 | 0.52 | 0.23 | 2.27 | 2.41 | 1.77 | -0.69 | 0.03 | 0.23 | 2.006 | 0.536 | 34.75 | 13.8 |
| 6.5 | 4.72 | 4.90 | 3.50 | -0.37 | 0.55 | 0.01 | 2.85 | 2.49 | 2.31 | -0.56 | 0.54 | 0.17 | 2.172 | 0.587 | 38.67 | 16.3 |
| 6.6 | 4.03 | 4.31 | 2.85 | 0.12 | 0.26 | 0.28 | 3.20 | 3.09 | 2.78 | -0.61 | 0.63 | 0.13 | 2.066 | 0.732 | 48.98 | 16.8 |
| 6.7 | 3.15 | 4.43 | 2.40 | 0.24 | -0.53 | 0.07 | 3.69 | 3.40 | 2.43 | -0.32 | 0.72 | 0.50 | 1.990 | 0.797 | 54.15 | 17.1 |
| 6.8 | 3.12 | 4.06 | 2.94 | -0.01 | -0.76 | -0.05 | 2.61 | 3.60 | 2.29 | -0.25 | -0.34 | 0.15 | 1.971 | 0.719 | 49.53 | 15.5 |
| 6.9 | 3.26 | 3.39 | 2.32 | -0.44 | -0.31 | -0.22 | 2.34 | 3.32 | 2.16 | -0.33 | -0.20 | 0.08 | 1.865 | 0.699 | 48.87 | 14.1 |
| 7.0 | 3.59 | 3.32 | 2.51 | -0.10 | -0.06 | 0.24 | 2.50 | 3.77 | 1.85 | -0.84 | -0.43 | 0.02 | 1.908 | 0.708 | 50.25 | 14.6 |
| 7.1 | 3.64 | 2.84 | 2.70 | 0.09 | -0.11 | -0.12 | 2.59 | 3.19 | 1.72 | -0.49 | -0.30 | 0.05 | 1.872 | 0.668 | 48.04 | 13.9 |
| 7.2 | 2.05 | 2.52 | 2.23 | 0.28 | 0.47 | 0.10 | 3.38 | 3.04 | 2.11 | -0.81 | -0.79 | 0.19 | 1.718 | 0.828 | 60.44 | 15.2 |
| 7.3 | 2.77 | 2.74 | 2.56 | 0.76 | 0.48 | -0.06 | 2.05 | 2.57 | 1.47 | -0.47 | -0.11 | 0.07 | 1.741 | 0.583 | 43.14 | 12.0 |
| 7.4 | 3.27 | 2.89 | 2.76 | 0.72 | 0.21 | -0.16 | 2.07 | 2.75 | 1.67 | -0.66 | 0.11 | 0.11 | 1.824 | 0.593 | 44.49 | 13.0 |
| 7.5 | 3.26 | 3.34 | 2.81 | 0.96 | 0.22 | -0.19 | 2.91 | 3.03 | 1.81 | 0.43 | -0.26 | -0.49 | 1.897 | 0.681 | 51.75 | 14.2 |
| 7.6 | 2.99 | 2.61 | 2.84 | 0.22 | 0.43 | 0.26 | 2.07 | 2.53 | 1.47 | 0.43 | -0.10 | -0.18 | 1.772 | 0.571 | 43.98 | 11.6 |
| 7.7 | 3.27 | 3.12 | 3.00 | 0.10 | 0.34 | 0.23 | 2.19 | 2.63 | 1.53 | 0.05 | 0.15 | -0.06 | 1.858 | 0.570 | 44.46 | 12.5 |
| 7.8 | 3.64 | 3.34 | 3.23 | 0.38 | 0.36 | 0.23 | 2.51 | 2.64 | 1.54 | -0.04 | -0.02 | 0.05 | 1.933 | 0.577 | 45.65 | 13.5 |
| 7.9 | 3.40 | 3.36 | 3.56 | 0.36 | 0.43 | 0.29 | 2.91 | 2.94 | 1.96 | 0.27 | 0.10 | 0.08 | 1.969 | 0.661 | 52.91 | 14.9 |
| 8.0 | 3.44 | 3.21 | 3.53 | 0.27 | 0.29 | 0.20 | 2.83 | 2.75 | 1.96 | 0.35 | 0.32 | 0.33 | 1.952 | 0.644 | 52.24 | 14.4 |
| 8.1 | 3.06 | 3.19 | 3.36 | 0.09 | 0.14 | -0.07 | 2.84 | 3.44 | 2.35 | 0.21 | 0.20 | 0.02 | 1.938 | 0.742 | 60.91 | 15.6 |
| 8.2 | 3.04 | 3.05 | 3.25 | 0.07 | 0.18 | 0.25 | 2.54 | 3.41 | 2.52 | 0.24 | 0.19 | -0.22 | 1.912 | 0.738 | 61.34 | 15.3 |
| 8.3 | 3.26 | 2.58 | 3.08 | -0.06 | 0.04 | 0.23 | 2.55 | 3.19 | 2.45 | 0.20 | 0.14 | 0.22 | 1.872 | 0.729 | 61.30 | 14.8 |
| 8.4 | 3.53 | 3.09 | 3.16 | -0.18 | 0.04 | 0.21 | 2.42 | 2.89 | 2.24 | 0.20 | 0.18 | 0.15 | 1.921 | 0.655 | 55.77 | 14.3 |
| 8.5 | 3.85 | 3.12 | 3.25 | -0.25 | -0.27 | 0.13 | 3.28 | 3.44 | 2.53 | 0.01 | 0.16 | 0.19 | 2.000 | 0.771 | 66.40 | 16.7 |
| 8.6 | 3.15 | 2.12 | 3.06 | -0.02 | 0.28 | 0.21 | 3.80 | 3.30 | 2.70 | -0.15 | -0.07 | 0.24 | 1.880 | 0.869 | 75.76 | 17.0 |
| 8.7 | 2.88 | 2.79 | 3.27 | 0.24 | 0.06 | 0.21 | 3.01 | 3.06 | 2.44 | -0.09 | -0.02 | 0.30 | 1.884 | 0.754 | 66.46 | 15.3 |
| 8.8 | 3.01 | 2.90 | 3.48 | 0.00 | 0.08 | 0.16 | 2.99 | 3.07 | 2.75 | -0.01 | 0.10 | 0.48 | 1.926 | 0.762 | 67.99 | 15.7 |
| 8.9 | 3.15 | 3.22 | 3.13 | -0.06 | 0.24 | -0.20 | 2.85 | 3.28 | 3.00 | -0.01 | 0.20 | 0.52 | 1.944 | 0.783 | 70.67 | 16.3 |
| 9.0 | 2.54 | 2.73 | 2.89 | 0.09 | -0.01 | -0.30 | 3.54 | 4.17 | 3.10 | -0.33 | 0.32 | 0.18 | 1.902 | 0.947 | 86.41 | 18.4 |
| 9.1 | 2.76 | 2.48 | 2.88 | 0.33 | 0.03 | -0.10 | 2.98 | 3.24 | 2.93 | 0.02 | 0.10 | 0.07 | 1.842 | 0.829 | 76.46 | 16.0 |
| 9.2 | 3.13 | 2.51 | 3.11 | 0.13 | -0.15 | -0.18 | 3.43 | 3.92 | 3.01 | -0.01 | 0.19 | 0.19 | 1.929 | 0.896 | 83.53 | 17.9 |
| 9.3 | 2.97 | 2.69 | 3.02 | 0.05 | -0.02 | -0.32 | 3.52 | 4.32 | 3.56 | -0.04 | 0.13 | 0.34 | 1.958 | 0.970 | 91.47 | 19.3 |
| 9.4 | 2.80 | 1.76 | 2.87 | 0.29 | -0.07 | -0.09 | 4.12 | 4.48 | 3.70 | -0.08 | 0.12 | -0.13 | 1.906 | 1.076 | 102.48 | 20.9 |
| 9.5 | 2.64 | 1.08 | 2.18 | 0.32 | -0.05 | -0.01 | 3.96 | 4.19 | 3.79 | 0.26 | 0.14 | 0.23 | 1.790 | 1.112 | 107.03 | 21.0 |
| 9.6 | 2.31 | 1.17 | 2.04 | 0.13 | -0.06 | -0.11 | 4.51 | 3.88 | 3.57 | 0.27 | -0.24 | -0.07 | 1.765 | 1.128 | 109.79 | 21.0 |
| 9.7 | 1.38 | 1.07 | 1.65 | 0.20 | 0.06 | 0.16 | 4.36 | 3.72 | 3.46 | 0.14 | 0.41 | 0.17 | 1.651 | 1.165 | 114.56 | 21.2 |
| 9.8 | 1.27 | 0.70 | 2.05 | 0.01 | -0.43 | -0.14 | 3.52 | 3.14 | 3.10 | 0.25 | -0.05 | 0.17 | 1.558 | 1.044 | 103.68 | 18.9 |
| 9.9 | 1.40 | 0.99 | 2.26 | 0.09 | -0.24 | -0.15 | 3.33 | 3.07 | 3.23 | 0.17 | -0.18 | 0.18 | 1.600 | 1.004 | 100.77 | 18.0 |
| 10.0 | 1.31 | 1.03 | 1.80 | -0.13 | -0.03 | -0.17 | 3.21 | 2.84 | 3.70 | 0.06 | -0.42 | 0.08 | 1.567 | 1.037 | 105.08 | 18.3 |
| 10.1 | 1.40 | 1.01 | 1.37 | 0.15 | 0.14 | -0.12 | 2.82 | 2.62 | 3.17 | 0.09 | -0.16 | -0.06 | 1.483 | 0.968 | 99.10 | 16.6 |
| 10.2 | 1.63 | 1.33 | 1.36 | -0.05 | 0.25 | -0.10 | 3.02 | 2.34 | 3.19 | 0.22 | -0.03 | 0.14 | 1.522 | 0.936 | 96.78 | 15.9 |
| 10.3 | 1.32 | 1.47 | 1.42 | 0.07 | 0.06 | -0.21 | 3.19 | 2.48 | 2.93 | 0.17 | -0.17 | -0.04 | 1.516 | 0.945 | 98.64 | 16.0 |
| 10.4 | 1.28 | 1.47 | 1.30 | 0.01 | 0.04 | -0.12 | 2.79 | 2.75 | 2.73 | 0.14 | -0.04 | -0.15 | 1.487 | 0.926 | 97.65 | 15.6 |
| 10.5 | 1.56 | 1.24 | 1.39 | -0.02 | 0.12 | 0.07 | 2.59 | 2.69 | 2.75 | 0.23 | -0.07 | -0.05 | 1.487 | 0.901 | 95.87 | 15.0 |
| 10.6 | 1.50 | 1.40 | 1.48 | -0.06 | 0.11 | 0.01 | 2.70 | 2.36 | 2.63 | 0.17 | -0.06 | -0.01 | 1.485 | 0.864 | 92.86 | 14.2 |
| 10.7 | 1.59 | 1.49 | 1.49 | -0.13 | 0.17 | -0.15 | 2.61 | 2.34 | 2.75 | 0.15 | 0.00 | 0.14 | 1.501 | 0.856 | 92.83 | 14.1 |
| 10.8 | 1.66 | 1.83 | 1.49 | -0.03 | 0.06 | -0.10 | 2.46 | 2.31 | 2.74 | 0.06 | 0.05 | 0.05 | 1.528 | 0.820 | 89.78 | 13.5 |
| 10.9 | 2.11 | 1.87 | 1.54 | -0.03 | 0.06 | -0.16 | 2.68 | 2.68 | 2.50 | 0.30 | 0.04 | -0.04 | 1.588 | 0.826 | 91.24 | 14.0 |
| 11.0 | 1.81 | 1.85 | 1.71 | -0.22 | 0.05 | -0.13 | 2.69 | 2.50 | 2.60 | 0.00 | 0.02 | -0.10 | 1.572 | 0.825 | 92.02 | 13.9 |
| 11.1 | 2.02 | 1.92 | 1.61 | -0.07 | 0.07 | -0.07 | 2.94 | 2.75 | 2.68 | 0.11 | -0.03 | -0.05 | 1.612 | 0.866 | 97.41 | 14.9 |
| 11.2 | 1.72 | 1.82 | 1.66 | -0.18 | 0.06 | -0.17 | 3.02 | 2.88 | 2.75 | 0.09 | 0.05 | -0.08 | 1.597 | 0.903 | 102.52 | 15.6 |
| 11.3 | 1.83 | 1.97 | 1.60 | -0.16 | 0.10 | -0.04 | 2.98 | 2.81 | 2.84 | -0.02 | 0.05 | -0.16 | 1.611 | 0.893 | 102.24 | 15.4 |
| 11.4 | 1.82 | 2.15 | 1.64 | -0.16 | 0.02 | -0.13 | 3.06 | 3.17 | 2.96 | 0.00 | 0.02 | -0.09 | 1.653 | 0.927 | 107.14 | 16.3 |
| 11.5 | 2.00 | 1.89 | 1.49 | -0.15 | 0.06 | -0.05 | 2.93 | 3.33 | 2.87 | -0.09 | 0.00 | -0.11 | 1.632 | 0.932 | 108.69 | 16.3 |
| 11.6 | 1.90 | 1.84 | 1.53 | 0.02 | -0.07 | 0.02 | 3.08 | 3.20 | 2.79 | 0.04 | 0.05 | -0.24 | 1.621 | 0.932 | 109.61 | 16.2 |
| 11.7 | 1.59 | 1.62 | 1.47 | -0.16 | -0.02 | 0.18 | 3.37 | 3.61 | 2.83 | -0.05 | 0.01 | -0.11 | 1.609 | 1.016 | 120.46 | 17.9 |
| 11.8 | 1.74 | 1.64 | 1.38 | -0.10 | -0.04 | 0.12 | 3.19 | 3.43 | 2.92 | -0.08 | -0.08 | -0.01 | 1.603 | 0.992 | 118.61 | 17.4 |
| 11.9 | 1.72 | 1.38 | 1.36 | -0.01 | 0.09 | 0.14 | 3.55 | 3.69 | 2.84 | -0.13 | 0.04 | -0.05 | 1.607 | 1.045 | 126.08 | 18.5 |
| 12.0 | 1.49 | 1.01 | 1.39 | 0.14 | 0.09 | 0.04 | 3.44 | 3.52 | 2.81 | -0.12 | -0.10 | -0.08 | 1.549 | 1.052 | 127.90 | 18.5 |
| 12.1 | 1.24 | 1.00 | 1.43 | 0.03 | 0.16 | 0.13 | 3.61 | 3.50 | 2.93 | 0.11 | -0.08 | -0.03 | 1.547 | 1.082 | 132.67 | 19.2 |
| 12.5 | 0.77 | 0.52 | 1.15 | -0.09 | -0.07 | -0.06 | 3.65 | 3.90 | 3.11 | 0.27 | 0.21 | 0.29 | 1.492 | 1.189 | 150.66 | 21.6 |
| 13.0 | 0.53 | 0.02 | 0.69 | -0.21 | -0.04 | -0.17 | 3.30 | 3.03 | 3.25 | -0.01 | 0.01 | 0.08 | 1.348 | 1.184 | 156.04 | 22.3 |
| 13.5 | 0.18 | 0.13 | 0.37 | -0.11 | -0.02 | -0.11 | 3.06 | 2.64 | 2.74 | -0.09 | -0.02 | 0.02 | 1.234 | 1.138 | 155.75 | 21.5 |
| 14.0 | -0.39 | -0.04 | -0.01 | 0.29 | 0.06 | 0.04 | 2.79 | 2.63 | 2.83 | -0.25 | -0.02 | -0.03 | 1.142 | 1.205 | 170.96 | 24.3 |
| 14.5 | -0.36 | -0.20 | -0.13 | 0.12 | 0.12 | 0.06 | 2.30 | 2.32 | 2.46 | 0.09 | 0.04 | 0.06 | 1.035 | 1.141 | 167.68 | 24.1 |
| 15.0 | -0.38 | -0.31 | -0.06 | 0.01 | 0.01 | 0.01 | 2.08 | 1.90 | 2.21 | -0.02 | 0.10 | -0.07 | 0.956 | 1.078 | 163.93 | 23.5 |
| 15.5 | -0.36 | -0.26 | -0.35 | 0.03 | -0.02 | 0.01 | 1.77 | 1.78 | 1.93 | 0.03 | 0.00 | -0.04 | 0.876 | 1.044 | 163.98 | 24.0 |
| 16.0 | -0.31 | -0.18 | -0.25 | 0.03 | 0.02 | -0.03 | 1.65 | 1.68 | 1.66 | 0.04 | 0.01 | -0.12 | 0.847 | 0.982 | 159.29 | 22.7 |
| 16.5 | -0.20 | -0.23 | -0.22 | 0.01 | 0.00 | 0.07 | 1.48 | 1.45 | 1.49 | 0.03 | 0.06 | 0.02 | 0.798 | 0.923 | 154.40 | 21.9 |
| 17.0 | -0.25 | -0.21 | -0.18 | -0.03 | 0.02 | -0.01 | 1.32 | 1.34 | 1.37 | 0.05 | -0.02 | -0.01 | 0.757 | 0.887 | 152.84 | 21.8 |
| 17.5 | -0.21 | -0.16 | -0.12 | 0.00 | 0.05 | 0.00 | 1.25 | 1.23 | 1.27 | -0.04 | 0.01 | 0.02 | 0.740 | 0.844 | 149.64 | 20.9 |
| 18.0 | -0.12 | -0.10 | -0.17 | 0.04 | 0.05 | 0.00 | 1.07 | 1.16 | 1.12 | -0.02 | 0.04 | -0.01 | 0.706 | 0.793 | 144.63 | 20.3 |
| 18.5 | -0.14 | -0.18 | -0.16 | -0.01 | 0.04 | -0.03 | 1.05 | 1.13 | 1.13 | 0.01 | 0.01 | 0.02 | 0.692 | 0.798 | 149.57 | 20.9 |
| 19.0 | -0.15 | -0.17 | -0.15 | 0.01 | 0.02 | 0.00 | 0.94 | 0.94 | 1.02 | 0.01 | 0.03 | 0.00 | 0.640 | 0.753 | 144.94 | 21.4 |
| 19.5 | -0.12 | -0.16 | -0.11 | 0.00 | -0.01 | 0.00 | 0.87 | 0.85 | 0.89 | 0.00 | -0.02 | -0.02 | 0.612 | 0.711 | 140.51 | 21.1 |
| 20.0 | -0.11 | -0.08 | -0.13 | -0.01 | 0.00 | 0.03 | 0.79 | 0.77 | 0.80 | 0.01 | 0.02 | -0.01 | 0.586 | 0.672 | 136.21 | 21.0 |
| 20.5 | -0.08 | -0.06 | -0.09 | -0.02 | -0.02 | 0.01 | 0.66 | 0.65 | 0.73 | -0.01 | 0.01 | 0.03 | 0.552 | 0.617 | 128.19 | 20.9 |
| 21.0 | -0.04 | -0.03 | -0.03 | -0.01 | -0.02 | -0.01 | 0.60 | 0.59 | 0.65 | 0.00 | 0.00 | 0.00 | 0.539 | 0.571 | 121.54 | 20.0 |
| 21.5 | 0.00 | 0.01 | -0.01 | 0.00 | 0.00 | 0.00 | 0.56 | 0.56 | 0.57 | -0.01 | 0.01 | 0.00 | 0.530 | 0.531 | 115.72 | 19.2 |
| 22.0 | 0.01 | 0.04 | 0.02 | -0.01 | 0.00 | 0.00 | 0.48 | 0.48 | 0.55 | 0.01 | 0.02 | -0.01 | 0.514 | 0.489 | 109.12 | 18.8 |
| 22.5 | 0.05 | 0.07 | 0.08 | -0.01 | -0.01 | 0.00 | 0.43 | 0.43 | 0.44 | 0.00 | 0.01 | -0.01 | 0.501 | 0.433 | 98.71 | 17.9 |
| 23.0 | 0.10 | 0.12 | 0.12 | -0.01 | 0.00 | 0.00 | 0.38 | 0.39 | 0.41 | -0.01 | 0.01 | 0.00 | 0.511 | 0.386 | 89.92 | 16.0 |
| 23.5 | 0.15 | 0.15 | 0.16 | 0.01 | 0.00 | -0.01 | 0.35 | 0.34 | 0.36 | 0.00 | 0.02 | 0.01 | 0.518 | 0.337 | 80.23 | 14.3 |
| 24.0 | 0.19 | 0.19 | 0.18 | -0.01 | 0.00 | 0.00 | 0.32 | 0.32 | 0.34 | -0.01 | -0.01 | -0.01 | 0.530 | 0.307 | 74.65 | 12.9 |
| 24.5 | 0.24 | 0.22 | 0.22 | 0.00 | 0.00 | 0.00 | 0.29 | 0.31 | 0.34 | -0.01 | 0.00 | 0.00 | 0.555 | 0.284 | 70.56 | 11.2 |
| 25.0 | 0.21 | 0.24 | 0.22 | -0.01 | 0.00 | 0.00 | 0.26 | 0.26 | 0.27 | 0.00 | 0.00 | 0.00 | 0.534 | 0.247 | 62.59 | 11.5 |

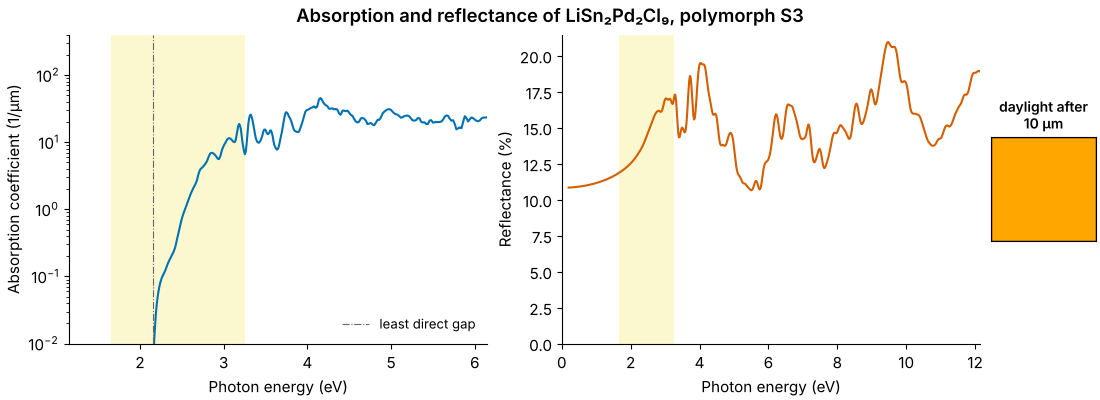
The absorption coefficient of the mean permittivity (left), and the reflectance face on as a mean over polarisations, smoothed by 0.05 eV (middle), moved up by 1.03 eV to HSE06's gap. Yellow marks the visible range. The square is the colour of daylight after 10 µm of the crystal, with no loss to reflection.

Daylight that has passed 10 µm of the crystal has the CIELAB coordinates L* 79, a* 36, b* 130, which is orange. With no shift it has L* 0, a* 0, b* 0, which is black. Daylight and the eye are the CIE's standards, D65 and the observer of 1931.

These are the most prominent peaks of the mean ε₂ between bands below 12 eV, after smoothing by 0.1 eV. The shares are those of the transitions within 0.25 eV of each, by the shells on which they start and end.

| Energy (eV) | ε₂ | Largest shares |
| --- | --- | --- |
| 3.30 | 1.93 | Pd d → Pd d 37%, Pd d → Cl p 22% and Pd d → Sn s 11% |
| 4.12 | 3.49 | Pd d → Pd d 30%, Cl p → Pd d 18% and Pd d → Cl p 17% |
| 4.96 | 1.97 | Cl p → Pd d 22%, Cl p → Cl p 14% and Pd d → Sn p 12% |
| 6.70 | 2.92 | Cl p → Pd d 20%, Cl p → Cl p 13% and Pd d → Sn p 13% |
| 9.46 | 3.96 | Cl p → Sn p 27%, Cl p → Cl p 13% and Pd d → Sn p 10% |

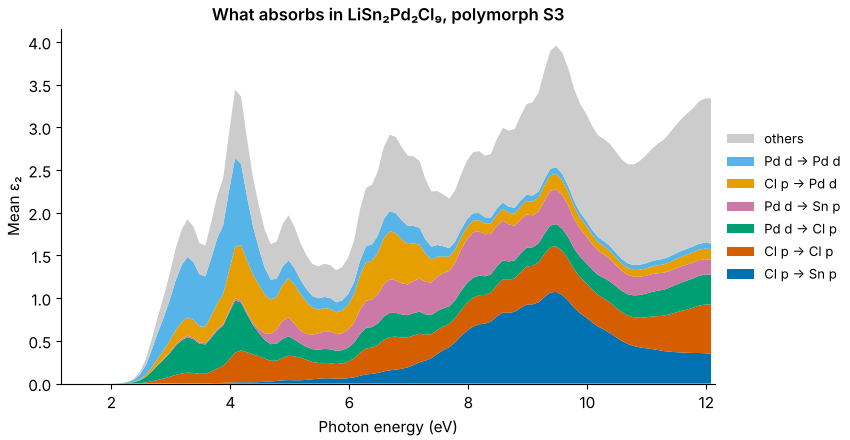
The mean ε₂, moved up by 1.03 eV to HSE06's gap, smoothed by 0.1 eV and split by the shells on which its transitions start and end. The shares are those at the coarser mesh's points, by the states' weights in the atoms' spheres.

#### Energy loss and films

A fast electron loses energy in proportion to −Im(1/ε), which peaks at a plasmon, where ε₁ passes through zero. A peak at which ε₁ stays far from zero comes from transitions between bands, and the main plasmon can lie above the range shown. Local fields, which are left out, move such peaks, and transitions above 30 eV count here only by their static part. The curve is highest near the end of its range, and isn't reliable there, since local fields can damp such a rise strongly and the calculated bands are running out.

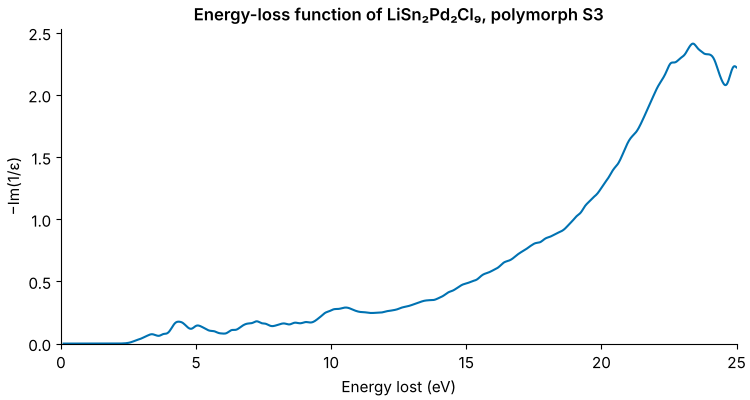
The loss function of the mean permittivity, as fast electrons would see it at small angles, moved up by 1.03 eV to HSE06's gap, smoothed by 0.1 eV.

| Peak (eV) | −Im(1/ε) | ε₁ there | ε₂ there |
| --- | --- | --- | --- |
| 23.38 | 2.41 | 0.14 | 0.35 |

A free-standing film of thickness d passes the share |(1 − r²) e^(iδ) / (1 − r² e^(2iδ))|² of the light, with r = (√ε − 1)/(√ε + 1) and δ = 2π √ε d/λ. The table gives it in %, for the mean permittivity.

| Wavelength (nm) | 50 nm | 200 nm | 1000 nm |
| --- | --- | --- | --- |
| 193 | 16.7 | 0.1 | 0.0 |
| 248 | 19.5 | 0.2 | 0.0 |
| 355 | 32.4 | 3.4 | 0.0 |
| 405 | 34.8 | 6.9 | 0.0 |
| 486 | 52.4 | 68.5 | 22.5 |
| 589 | 64.3 | 60.5 | 82.0 |
| 656 | 68.9 | 73.6 | 66.6 |
| 1064 | 84.7 | 78.4 | 81.6 |
| 1550 | 92.0 | 64.2 | 65.5 |
| 2500 | 96.7 | 72.0 | 66.3 |

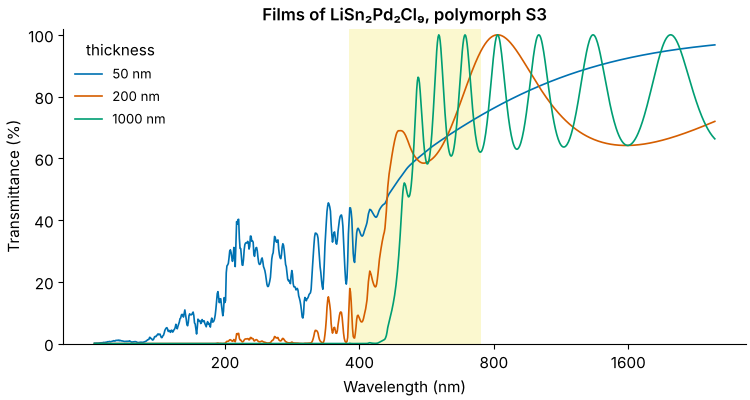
The transmittance of free-standing films of fine grains, with their interference fringes, moved up by 1.03 eV to HSE06's gap. Yellow marks the visible range.

#### Refractive index

Under the gap the principal indices are the roots of the tensor's eigenvalues, and the birefringence is the greatest less the least. The lattice's part, which lowers the index in the infrared, is left out.

| Wavelength (nm) | Least | Middle | Greatest | Mean | Birefringence |
| --- | --- | --- | --- | --- | --- |
| 656 | 1.954 | 2.064 | 2.217 | 2.079 | 0.264 |
| 1064 | 1.910 | 2.003 | 2.122 | 2.012 | 0.212 |
| 1550 | 1.898 | 1.987 | 2.099 | 1.995 | 0.200 |
| 2500 | 1.892 | 1.979 | 2.087 | 1.986 | 0.194 |
| 5000 | 1.890 | 1.976 | 2.081 | 1.982 | 0.191 |

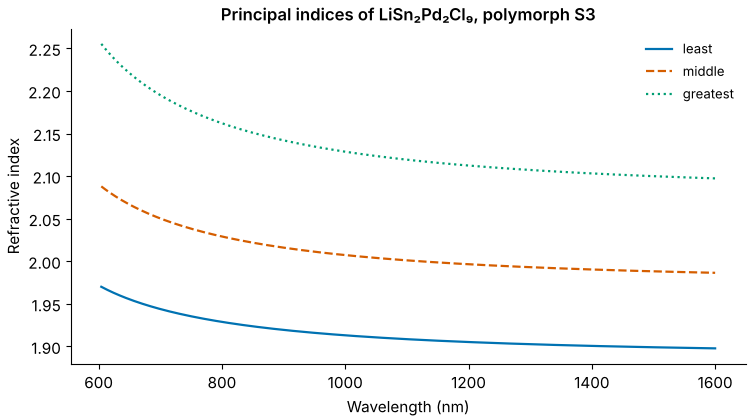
The three principal refractive indices where the crystal doesn't absorb by direct transitions, moved up by 1.03 eV to HSE06's gap. The lattice's part is left out.

Up to 1.61 eV the mean permittivity fits Sellmeier's form n² = 2.7347 + 1.1949 λ²/(λ² − 0.10744), with λ in µm, and misses by 8.9e-05 as a root mean square. From it come the group index, n − λ dn/dλ, and the dispersion of the group velocity, λ³/(2πc²) d²n/dλ². The lattice's part, which turns the dispersion negative in the infrared, is left out.

| Wavelength (nm) | Index | Group index | Dispersion (fs²/mm) |
| --- | --- | --- | --- |
| 1064 | 2.014 | 2.082 | 438 |
| 1550 | 1.996 | 2.026 | 255 |
| 2500 | 1.988 | 1.998 | 145 |

#### Excitons

The gap is indirect, so this is the exciton between the two band edges, and not the one that light makes directly. The band structure's run gave the edges' curvatures along x, y and z, as inverse masses in units of the free electron's: 0.157, 1.302, 0.010 for holes and 0.451, 0.315, 0.514 for electrons. Their means are 0.490 and 0.427, so the reduced mass is μ = 1/(0.490 + 0.427) = 1.091. With the electronic permittivity ε = 3.93, the hydrogen model binds an exciton by 13.606 eV × μ/ε² = 962 meV, at a radius of 0.529 Å × ε/μ = 1.9 Å. That radius is under 8 Å, the least at which the model is trusted here, so the number only says that the exciton is tightly bound.

#### As a solar absorber

A film of thickness d with a mirror behind it absorbs the share 1 − exp(−2αd) of each energy in the standard spectrum AM1.5G (ASTM G173, 1000 W/m²), which gives its short-circuit current J. Its dark current is taken as the emission of a perfect absorber with its gap of 2.1407 eV, without spin–orbit coupling, at 300 K: J₀ = 2πq (kT)³ (x² + 2x + 2) exp(−x)/(h³c²) = 2.10e-30 mA/cm², with q the electron's charge and x the gap over kT. So a weak edge lowers the current, and isn't allowed to raise the open-circuit voltage, V = kT ln(J/J₀ + 1)/q. The efficiency is the greatest power on the diode's curve, J × V × the fill factor, over the sunlight's. All the sunlight above the gap would give 11.7 mA/cm² and 19.8%, which is Shockley and Queisser's limit. Defects, reflection and transport are left out.

| Thickness (nm) | J (mA/cm²) | Share of the light above the gap (%) | V (V) | Fill factor | Efficiency (%) |
| --- | --- | --- | --- | --- | --- |
| 50 | 2.65 | 23 | 1.792 | 0.925 | 4.4 |
| 100 | 3.89 | 33 | 1.802 | 0.926 | 6.5 |
| 200 | 5.10 | 44 | 1.809 | 0.926 | 8.5 |
| 500 | 6.49 | 55 | 1.815 | 0.926 | 10.9 |
| 1000 | 7.46 | 64 | 1.819 | 0.926 | 12.6 |
| 2000 | 8.43 | 72 | 1.822 | 0.926 | 14.2 |
| 5000 | 9.68 | 83 | 1.825 | 0.926 | 16.4 |

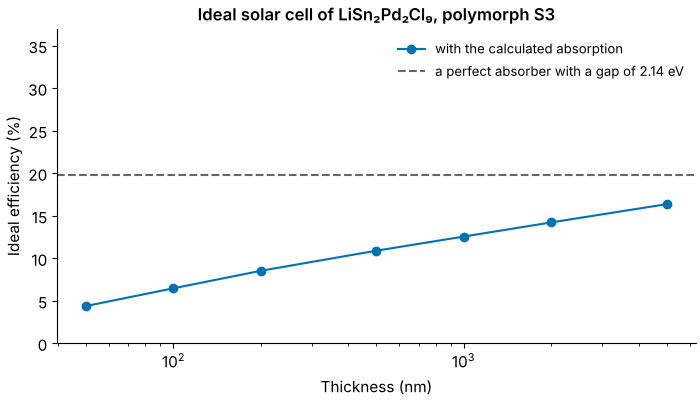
An ideal solar cell's efficiency against the film's thickness, with two passes of the light and a perfect absorber's dark current.

#### Error bars

Each value was found again from the coarser mesh's spectrum, and with the gap raised by its own error bar. Its error bar is the root of the sum of the two changes' squares. That covers the sampling of the Brillouin zone alone. The last column has each value with r²SCAN+rVV10's own gap, and so shows how much it hangs on the functional. Neither covers excitons, local fields or the lattice's motion.

|  | Finer mesh | Coarser mesh | Gap raised by its error bar | ± | With no shift |
| --- | --- | --- | --- | --- | --- |
| Mean electronic permittivity after the shift | 3.929 | 3.972 | 3.927 | 0.043 | 4.494 |
| Least principal permittivity | 3.567 | 3.600 | 3.565 | 0.033 | 3.982 |
| Greatest principal permittivity | 4.323 | 4.387 | 4.320 | 0.063 | 5.069 |
| Mean index at 1064 nm | 2.0118 | 2.0229 | 2.0110 | 0.0111 | – |
| Birefringence at 1064 nm without local fields | 0.2123 | 0.2198 | 0.2119 | 0.0075 | – |
| Energy at which absorption first reaches 1 per µm (eV) | 2.539 | 2.560 | 2.544 | 0.022 | 1.577 |
| Absorption 0.5 eV above the least direct gap (1/µm) | 2.23 | 2.03 | 2.24 | 0.21 | 1.33 |
| Absorption 1 eV above the least direct gap (1/µm) | 12.15 | 15.50 | 11.58 | 3.39 | 7.28 |
| Ideal solar efficiency of a 500 nm film (%) | 10.90 | 10.37 | 10.81 | 0.53 | 21.03 |
| Ideal solar efficiency of a 2 µm film (%) | 14.22 | 13.27 | 14.12 | 0.96 | 25.21 |
| Solar limit of a perfect absorber with the same gap (%) | 19.82 | 19.82 | 19.70 | 0.12 | 33.19 |
| Reflectance at 589 nm (%) | 12.80 | 12.98 | 12.78 | 0.18 | 17.58 |

The error bar of HSE06's gaps is the 0.0060 eV between its two meshes, and covers the mesh alone.

#### Limits

The shift rests on HSE06. Another hybrid can give another gap, which the error bars don't cover.

The exciton's radius is too small for the hydrogen model, so its binding is only a rough size.

Local fields differ between the axes, so they can change the birefringence by far more than its error bar here. A self-consistent response to a field includes them, and this spectrum doesn't.

```

mean index at 1064 nm: 2.029, not 2.012 (0.8% more)
local fields are still left out, and the other values, tables and pictures keep the first bands
wall time: 1508 s on 16 CPU cores (Intel(R) Xeon(R) Processor)
```

Further known sources of error: the limited number of empty bands.

## Carrier masses of LiSn2Pd2Cl9 (S3)

The bands are VASP's, in r²SCAN, with a Hubbard U where the polymorph has one.

The values are those of state S3, which stands for the polymorph.

### The bands

The cell, in Å, is the one relaxed in r²SCAN+rVV10, with 28 atoms. Tensors below are in its Cartesian frame, directions in square brackets are the nearest short multiples of its vectors, within 8°, and k-points are fractions of its reciprocal vectors.

```
    6.4018    -0.0193    -0.0166
    1.6634     6.2935    -0.0330
    0.2772     1.1007    18.4550
```

The density was found in r²SCAN without spin–orbit coupling, in VASP, with plane waves to 500 eV on a 4×4×2 mesh. rVV10, which serves the forces, is left out.

VASP printed these iterations, with the energy, its change and the residuals:

```
       N       E                     dE             d eps       ncg     rms          rms(c)
DAV:   1    -0.333138149577E+03   -0.33314E+03   -0.15317E+01 11336   0.271E+01    0.765E+00
DAV:   2    -0.332190503554E+03    0.94765E+00   -0.63484E+00 11840   0.202E+01    0.546E+00
DAV:   3    -0.331810552539E+03    0.37995E+00   -0.10366E+00 12464   0.663E+00    0.328E+00
DAV:   4    -0.331711921746E+03    0.98631E-01   -0.54532E-01 12472   0.353E+00    0.166E+00
DAV:   5    -0.331706108006E+03    0.58137E-02   -0.14299E-01 12464   0.198E+00    0.693E-01
DAV:   6    -0.331704125008E+03    0.19830E-02   -0.33593E-02 12472   0.118E+00    0.422E-01
DAV:   7    -0.331702676831E+03    0.14482E-02   -0.75943E-03 11192   0.598E-01    0.237E-01
DAV:   8    -0.331702207982E+03    0.46885E-03   -0.28447E-03 10944   0.307E-01    0.990E-02
DAV:   9    -0.331702121501E+03    0.86482E-04   -0.33211E-04  5808   0.189E-01    0.523E-02
DAV:  10    -0.331702178671E+03   -0.57170E-04   -0.44978E-04  6304   0.160E-01    0.236E-02
DAV:  11    -0.331702197769E+03   -0.19098E-04   -0.70818E-05  4776   0.149E-01    0.142E-02
DAV:  12    -0.331702207831E+03   -0.10061E-04   -0.58540E-05  4504   0.126E-01    0.696E-03
DAV:  13    -0.331702214661E+03   -0.68303E-05   -0.44359E-05  4320   0.119E-01    0.386E-03
DAV:  14    -0.331702218184E+03   -0.35231E-05   -0.37807E-05  4320   0.101E-01
   1 F= -.33170222E+03 E0= -.33170222E+03  d E =-.399253E-24
```

Transport needs the bands' slopes within a few kT of each edge, which a uniform mesh smooths over where a valley is narrow. So the levels were found on an 8×8×4 mesh. No band bends sharply enough near an edge to need a finer spacing there. The mesh has 132 distinct k-points. 8 valence and 4 conduction bands come within 1.2 eV of the edges, and BoltzTraP2 fitted each by a Fourier series that reaches 136 Å in real space. The density, the levels and the fit took 7140 s on 16 CPUs (AMD EPYC).

These are the levels in eV that VASP returned at those k-points, beginning with the nearest to either edge. V1 is the highest valence level and C1 the lowest conduction level.

| k | V3 | V2 | V1 | C1 | C2 | C3 |
| --- | --- | --- | --- | --- | --- | --- |
| (0.5, 0, 0.5) | 0.8230 | 1.0928 | 1.4701 | 2.7690 | 2.8419 | 2.9723 |
| (0, 0, 0) | 0.8014 | 1.0781 | 1.4593 | 2.5848 | 2.7423 | 2.8537 |
| (0.5, 0, 0.25) | 0.8231 | 1.0925 | 1.4700 | 2.7665 | 2.8462 | 2.9702 |
| (0.5, 0, 0) | 0.8233 | 1.0923 | 1.4699 | 2.7644 | 2.8503 | 2.9681 |
| (0.375, 0, 0.5) | 0.8195 | 1.0897 | 1.4681 | 2.7477 | 2.8324 | 2.9505 |
| (0.375, 0, 0.25) | 0.8206 | 1.0891 | 1.4680 | 2.7414 | 2.8355 | 2.9506 |
| (0.375, 0, −0.25) | 0.8196 | 1.0894 | 1.4680 | 2.7472 | 2.8363 | 2.9468 |
| (0.375, 0, 0) | 0.8208 | 1.0887 | 1.4678 | 2.7411 | 2.8394 | 2.9468 |
| (0.25, 0, 0.5) | 0.8096 | 1.0840 | 1.4644 | 2.6927 | 2.8055 | 2.9009 |
| (0.25, 0, 0.25) | 0.8119 | 1.0828 | 1.4640 | 2.6808 | 2.8074 | 2.9043 |
| (0.25, 0, −0.25) | 0.8115 | 1.0835 | 1.4640 | 2.6932 | 2.8042 | 2.8985 |
| (0.25, 0, 0) | 0.8138 | 1.0823 | 1.4636 | 2.6811 | 2.8066 | 2.9016 |
| (0.125, 0, 0.5) | 0.7970 | 1.0811 | 1.4620 | 2.6351 | 2.7648 | 2.8596 |
| (0, 0, 0.5) | 0.7905 | 1.0808 | 1.4613 | 2.6106 | 2.7430 | 2.8453 |
| (0.125, 0, 0.25) | 0.8007 | 1.0796 | 1.4612 | 2.6191 | 2.7661 | 2.8653 |
| (0.125, 0, −0.25) | 0.8014 | 1.0803 | 1.4612 | 2.6304 | 2.7614 | 2.8608 |
| (0.125, 0, 0) | 0.8054 | 1.0788 | 1.4605 | 2.6146 | 2.7631 | 2.8661 |
| (0, 0, 0.25) | 0.7958 | 1.0795 | 1.4603 | 2.5973 | 2.7428 | 2.8497 |
| (0.5, 0.5, 0.5) | 0.5991 | 0.7734 | 0.9276 | 2.5974 | 2.7668 | 2.7817 |
| (0.5, 0.5, 0.25) | 0.5993 | 0.7743 | 0.9272 | 2.5998 | 2.7669 | 2.7803 |
| (0.125, 0.125, 0) | 0.8140 | 1.0142 | 1.3886 | 2.6008 | 2.7471 | 2.8344 |
| (0.125, 0.125, 0.25) | 0.8094 | 1.0153 | 1.3894 | 2.6015 | 2.7503 | 2.8372 |
| (0, 0.125, 0) | 0.8142 | 1.0067 | 1.3845 | 2.6021 | 2.7549 | 2.8582 |
| (0.5, 0.5, 0) | 0.5995 | 0.7751 | 0.9268 | 2.6022 | 2.7673 | 2.7787 |
| (0.375, 0.375, 0.5) | 0.6662 | 0.8256 | 1.0006 | 2.6024 | 2.7738 | 2.7851 |
| (0.375, 0.375, 0.25) | 0.6650 | 0.8271 | 1.0004 | 2.6035 | 2.7663 | 2.7874 |
| (0.375, 0.375, −0.25) | 0.6666 | 0.8250 | 1.0004 | 2.6059 | 2.7756 | 2.7815 |
| (0.375, 0.375, 0) | 0.6653 | 0.8265 | 1.0001 | 2.6070 | 2.7666 | 2.7852 |
| (0.25, 0.375, 0.25) | 0.6738 | 0.8157 | 1.0128 | 2.6088 | 2.7706 | 2.8038 |
| (0.25, 0.25, 0.25) | 0.8267 | 0.8638 | 1.2049 | 2.6094 | 2.7632 | 2.8066 |
| (0.25, 0.375, 0.5) | 0.6750 | 0.8141 | 1.0129 | 2.6101 | 2.7809 | 2.8008 |
| (0.125, 0.25, 0.25) | 0.8222 | 0.8540 | 1.2041 | 2.6110 | 2.7604 | 2.8287 |
| (0.125, 0.25, 0) | 0.8310 | 0.8472 | 1.2036 | 2.6116 | 2.7580 | 2.8248 |
| (0.25, 0.25, 0.5) | 0.8205 | 0.8680 | 1.2050 | 2.6116 | 2.7743 | 2.8025 |
| (0, 0.125, 0.25) | 0.8106 | 1.0075 | 1.3854 | 2.6119 | 2.7544 | 2.8575 |
| (0.125, 0.125, −0.25) | 0.8079 | 1.0164 | 1.3891 | 2.6122 | 2.7532 | 2.8270 |
| (0.25, 0.375, 0) | 0.6753 | 0.8148 | 1.0124 | 2.6122 | 2.7706 | 2.7996 |
| (0.125, 0.125, 0.5) | 0.8035 | 1.0175 | 1.3899 | 2.6128 | 2.7567 | 2.8299 |
| (0.375, 0.5, 0.5) | 0.6005 | 0.7731 | 0.9364 | 2.6128 | 2.7773 | 2.8000 |
| (0.25, 0.375, −0.25) | 0.6765 | 0.8131 | 1.0125 | 2.6134 | 2.7833 | 2.7942 |
| (0.25, 0.25, 0) | 0.8376 | 0.8542 | 1.2045 | 2.6135 | 2.7615 | 2.8020 |
| (0.375, 0.5, 0.25) | 0.6008 | 0.7746 | 0.9362 | 2.6141 | 2.7742 | 2.7992 |
| (0, 0.125, −0.25) | 0.8078 | 1.0082 | 1.3852 | 2.6150 | 2.7579 | 2.8514 |
| (0.375, 0.5, −0.25) | 0.6006 | 0.7734 | 0.9359 | 2.6156 | 2.7795 | 2.7969 |
| (0.25, 0.25, −0.25) | 0.8279 | 0.8619 | 1.2047 | 2.6157 | 2.7741 | 2.7964 |
| (0.375, 0.5, 0) | 0.6008 | 0.7748 | 0.9358 | 2.6169 | 2.7766 | 2.7959 |
| (0.125, 0.25, 0.5) | 0.8132 | 0.8598 | 1.2045 | 2.6181 | 2.7711 | 2.8218 |
| (0.125, 0.25, −0.25) | 0.8185 | 0.8563 | 1.2039 | 2.6187 | 2.7693 | 2.8170 |
| (0, 0.125, 0.5) | 0.8045 | 1.0089 | 1.3860 | 2.6255 | 2.7570 | 2.8505 |
| (0.5, 0.375, 0.5) | 0.6568 | 0.8354 | 0.9976 | 2.6296 | 2.7767 | 2.8123 |
| (0.5, 0.375, 0.25) | 0.6558 | 0.8364 | 0.9972 | 2.6313 | 2.7747 | 2.8122 |
| (0.5, 0.375, −0.25) | 0.6562 | 0.8353 | 0.9976 | 2.6320 | 2.7782 | 2.8099 |
| (0.5, 0.375, 0) | 0.6552 | 0.8364 | 0.9972 | 2.6338 | 2.7760 | 2.8100 |
| (0.25, 0.125, 0.25) | 0.8178 | 1.0213 | 1.3940 | 2.6415 | 2.7777 | 2.8462 |
| (0, 0.25, 0) | 0.8243 | 0.8415 | 1.2034 | 2.6434 | 2.7812 | 2.8752 |
| (0.125, 0.375, 0.25) | 0.6824 | 0.8060 | 1.0277 | 2.6441 | 2.7859 | 2.8497 |
| (0.125, 0.375, 0) | 0.6843 | 0.8053 | 1.0274 | 2.6448 | 2.7825 | 2.8478 |
| (0.25, 0.125, 0) | 0.8209 | 1.0201 | 1.3936 | 2.6454 | 2.7742 | 2.8426 |
| (0.375, 0.25, 0.5) | 0.8322 | 0.8681 | 1.2063 | 2.6465 | 2.7864 | 2.8242 |
| (0.375, 0.25, 0.25) | 0.8347 | 0.8664 | 1.2063 | 2.6467 | 2.7805 | 2.8250 |
| (0.25, 0.125, 0.5) | 0.8141 | 1.0232 | 1.3942 | 2.6476 | 2.7844 | 2.8417 |
| (0.125, 0.375, 0.5) | 0.6821 | 0.8044 | 1.0280 | 2.6491 | 2.7970 | 2.8438 |
| (0.25, 0.5, 0.25) | 0.6061 | 0.7711 | 0.9578 | 2.6496 | 2.7916 | 2.8460 |
| (0, 0.25, 0.25) | 0.8240 | 0.8406 | 1.2037 | 2.6497 | 2.7835 | 2.8746 |
| (0.125, −0.125, 0) | 0.8225 | 1.0006 | 1.3829 | 2.6497 | 2.7958 | 2.9017 |
| (0.125, 0.375, −0.25) | 0.6840 | 0.8037 | 1.0276 | 2.6498 | 2.7939 | 2.8415 |
| (0.375, 0.25, −0.25) | 0.8396 | 0.8610 | 1.2062 | 2.6502 | 2.7863 | 2.8213 |
| (0.375, 0.25, 0) | 0.8442 | 0.8572 | 1.2062 | 2.6504 | 2.7799 | 2.8225 |
| (0.25, 0.5, 0.5) | 0.6073 | 0.7690 | 0.9577 | 2.6507 | 2.7998 | 2.8439 |
| (0.25, 0.125, −0.25) | 0.8171 | 1.0221 | 1.3937 | 2.6518 | 2.7806 | 2.8380 |
| (0.25, 0.5, 0) | 0.6069 | 0.7709 | 0.9574 | 2.6518 | 2.7924 | 2.8428 |
| (0.25, 0.5, −0.25) | 0.6081 | 0.7687 | 0.9573 | 2.6529 | 2.8009 | 2.8404 |
| (0, 0.25, −0.25) | 0.8159 | 0.8462 | 1.2040 | 2.6542 | 2.7861 | 2.8683 |
| (0.375, 0.125, 0.25) | 0.8290 | 1.0244 | 1.3969 | 2.7057 | 2.8043 | 2.8930 |
| (0.375, 0.125, 0.5) | 0.8276 | 1.0253 | 1.3969 | 2.7086 | 2.8054 | 2.8933 |
| (0.375, 0.125, 0) | 0.8301 | 1.0236 | 1.3968 | 2.7083 | 2.8049 | 2.8895 |
| (0.375, 0.125, −0.25) | 0.8286 | 1.0246 | 1.3967 | 2.7114 | 2.8060 | 2.8898 |
| (0.125, −0.125, 0.25) | 0.8190 | 1.0009 | 1.3835 | 2.6583 | 2.7961 | 2.8988 |
| (0.5, 0.125, 0) | 0.8377 | 1.0211 | 1.3960 | 2.7523 | 2.8315 | 2.9432 |
| (0.5, 0.125, 0.25) | 0.8373 | 1.0216 | 1.3960 | 2.7533 | 2.8282 | 2.9454 |
| (0.5, 0.125, 0.5) | 0.8372 | 1.0220 | 1.3959 | 2.7555 | 2.8250 | 2.9473 |
| (0.5, 0.125, −0.25) | 0.8377 | 1.0215 | 1.3959 | 2.7544 | 2.8284 | 2.9452 |
| (0, 0.25, 0.5) | 0.8155 | 0.8455 | 1.2043 | 2.6607 | 2.7884 | 2.8676 |
| (0.375, −0.125, 0) | 0.8394 | 1.0114 | 1.3910 | 2.7522 | 2.8507 | 2.9636 |
| (0.375, −0.125, 0.25) | 0.8398 | 1.0116 | 1.3910 | 2.7547 | 2.8452 | 2.9664 |
| (0.375, −0.125, −0.25) | 0.8384 | 1.0122 | 1.3910 | 2.7573 | 2.8483 | 2.9630 |
| (0.375, −0.125, 0.5) | 0.8388 | 1.0123 | 1.3909 | 2.7600 | 2.8426 | 2.9658 |
| (0.125, −0.125, −0.25) | 0.8208 | 1.0012 | 1.3834 | 2.6646 | 2.7926 | 2.8980 |
| (0.25, −0.125, 0.5) | 0.8314 | 1.0026 | 1.3856 | 2.7276 | 2.8320 | 2.9423 |
| (0.25, −0.125, 0.25) | 0.8328 | 1.0018 | 1.3855 | 2.7159 | 2.8346 | 2.9459 |
| (0.25, −0.125, −0.25) | 0.8319 | 1.0027 | 1.3854 | 2.7230 | 2.8360 | 2.9409 |
| (0.25, −0.125, 0) | 0.8333 | 1.0019 | 1.3853 | 2.7117 | 2.8383 | 2.9443 |
| (0.125, −0.125, 0.5) | 0.8173 | 1.0015 | 1.3840 | 2.6741 | 2.7923 | 2.8947 |
| (0.375, −0.375, 0.5) | 0.6451 | 0.8393 | 1.0046 | 2.6736 | 2.7967 | 2.8636 |
| (0.375, −0.375, 0.25) | 0.6435 | 0.8398 | 1.0050 | 2.6743 | 2.7951 | 2.8627 |
| (0.375, −0.375, −0.25) | 0.6440 | 0.8400 | 1.0042 | 2.6747 | 2.7986 | 2.8615 |
| (0.375, −0.375, 0) | 0.6424 | 0.8406 | 1.0046 | 2.6754 | 2.7972 | 2.8604 |
| (0, 0.375, 0) | 0.6814 | 0.8059 | 1.0351 | 2.6842 | 2.8016 | 2.9000 |
| (0.125, 0.5, 0) | 0.6322 | 0.7617 | 0.9785 | 2.6865 | 2.8045 | 2.8915 |
| (0.125, 0.5, 0.25) | 0.6297 | 0.7619 | 0.9787 | 2.6871 | 2.8077 | 2.8920 |
| (0, 0.375, 0.25) | 0.6810 | 0.8052 | 1.0350 | 2.6877 | 2.8080 | 2.8979 |
| (0.125, 0.5, −0.25) | 0.6326 | 0.7594 | 0.9784 | 2.6903 | 2.8146 | 2.8871 |
| (0.125, −0.25, 0) | 0.8138 | 0.8478 | 1.2028 | 2.6906 | 2.8189 | 2.9254 |
| (0.125, 0.5, 0.5) | 0.6301 | 0.7596 | 0.9786 | 2.6909 | 2.8179 | 2.8876 |
| (0, 0.375, −0.25) | 0.6798 | 0.8045 | 1.0356 | 2.6913 | 2.8078 | 2.8950 |
| (0, 0.375, 0.5) | 0.6794 | 0.8038 | 1.0355 | 2.6949 | 2.8145 | 2.8926 |
| (0.125, −0.25, 0.25) | 0.8154 | 0.8439 | 1.2033 | 2.6994 | 2.8179 | 2.9224 |
| (0.125, −0.25, −0.25) | 0.8162 | 0.8454 | 1.2025 | 2.7000 | 2.8213 | 2.9216 |
| (0.5, 0.25, 0.5) | 0.8401 | 0.8624 | 1.2063 | 2.7010 | 2.7980 | 2.8827 |
| (0, 0.5, 0) | 0.6433 | 0.7560 | 0.9868 | 2.7011 | 2.8087 | 2.9119 |
| (0.5, 0.25, 0.25) | 0.8385 | 0.8639 | 1.2064 | 2.7013 | 2.7977 | 2.8814 |
| (0.5, 0.25, −0.25) | 0.8464 | 0.8559 | 1.2065 | 2.7024 | 2.7995 | 2.8806 |
| (0.5, 0.25, 0) | 0.8435 | 0.8587 | 1.2065 | 2.7026 | 2.7993 | 2.8793 |
| (0, 0.5, 0.25) | 0.6414 | 0.7550 | 0.9869 | 2.7048 | 2.8163 | 2.9087 |
| (0.25, −0.375, 0) | 0.6420 | 0.8338 | 1.0185 | 2.7051 | 2.8176 | 2.9072 |
| (0.25, −0.375, 0.25) | 0.6423 | 0.8328 | 1.0190 | 2.7064 | 2.8150 | 2.9092 |
| (0.25, −0.375, −0.25) | 0.6443 | 0.8327 | 1.0178 | 2.7073 | 2.8237 | 2.9052 |
| (0.125, −0.375, 0) | 0.6631 | 0.8186 | 1.0311 | 2.7082 | 2.8190 | 2.9237 |
| (0.25, −0.375, 0.5) | 0.6446 | 0.8316 | 1.0183 | 2.7084 | 2.8212 | 2.9071 |
| (0, 0.5, 0.5) | 0.6395 | 0.7540 | 0.9869 | 2.7086 | 2.8240 | 2.9054 |
| (0.125, −0.25, 0.5) | 0.8183 | 0.8409 | 1.2030 | 2.7093 | 2.8202 | 2.9182 |
| (0.125, −0.375, −0.25) | 0.6646 | 0.8171 | 1.0305 | 2.7128 | 2.8269 | 2.9198 |
| (0.125, −0.375, 0.25) | 0.6622 | 0.8173 | 1.0316 | 2.7131 | 2.8197 | 2.9224 |
| (0.125, −0.375, 0.5) | 0.6637 | 0.8158 | 1.0310 | 2.7176 | 2.8280 | 2.9183 |
| (0.25, −0.25, 0) | 0.8136 | 0.8573 | 1.2030 | 2.7276 | 2.8403 | 2.9477 |
| (0.25, −0.25, 0.25) | 0.8183 | 0.8525 | 1.2032 | 2.7326 | 2.8355 | 2.9486 |
| (0.25, −0.25, −0.25) | 0.8135 | 0.8579 | 1.2024 | 2.7340 | 2.8424 | 2.9448 |
| (0.375, −0.25, 0) | 0.8286 | 0.8612 | 1.2048 | 2.7343 | 2.8272 | 2.9302 |
| (0.375, −0.25, 0.25) | 0.8328 | 0.8577 | 1.2048 | 2.7362 | 2.8230 | 2.9324 |
| (0.375, −0.25, −0.25) | 0.8266 | 0.8634 | 1.2044 | 2.7363 | 2.8268 | 2.9304 |
| (0.375, −0.25, 0.5) | 0.8303 | 0.8605 | 1.2044 | 2.7382 | 2.8227 | 2.9325 |
| (0.25, −0.25, 0.5) | 0.8180 | 0.8532 | 1.2026 | 2.7391 | 2.8377 | 2.9456 |

BoltzTraP2 returned 1.4701 eV for the valence band's top and 2.5848 eV for the conduction band's bottom. Their difference is a gap of 1.115 eV, against 1.111 eV in the run that relaxed the cell, which had rVV10 and other settings. A semilocal gap is too narrow, and a hybrid functional widens it by mixing in exact exchange. In separate runs in our DFT code, the dielectric-dependent hybrid of r²SCAN made this state's gap 2.055 eV wider than r²SCAN did, so for transport the two sides were moved that much further apart. That matters only for carriers that heat excites across it, and leaves the masses as they are.

A series can swing between its points, so 40 further k-points beside the edges were calculated and kept out of the fit:

| k | V1 calculated | V1 fitted | C1 calculated | C1 fitted |
| --- | --- | --- | --- | --- |
| (0.004, −0.009, −0.011) | 1.4589 | 1.4589 | 2.5851 | 2.5850 |
| (−0.02, −0.007, 0.028) | 1.4592 | 1.4592 | 2.5858 | 2.5858 |
| (−0.012, 0.024, −0.071) | 1.4565 | 1.4565 | 2.5874 | 2.5875 |
| (−0.051, 0.044, 0.057) | 1.4492 | 1.4492 | 2.5977 | 2.5981 |
| (0.004, −0.009, 0.239) | 1.4599 | 1.4598 | 2.5966 | 2.5966 |
| (−0.02, −0.007, 0.278) | 1.4603 | 1.4603 | 2.6012 | 2.6011 |
| (−0.012, 0.024, 0.179) | 1.4570 | 1.4570 | 2.5936 | 2.5938 |
| (−0.051, 0.044, 0.307) | 1.4504 | 1.4504 | 2.6154 | 2.6152 |
| (0.129, 0.116, −0.011) | 1.3985 | 1.3984 | 2.6021 | 2.6022 |
| (0.105, 0.119, 0.028) | 1.3951 | 1.3951 | 2.5966 | 2.5967 |
| (0.113, 0.149, −0.071) | 1.3589 | 1.3591 | 2.6022 | 2.6022 |
| (0.074, 0.169, 0.057) | 1.3301 | 1.3303 | 2.6007 | 2.6008 |
| (0.379, −0.009, −0.011) | 1.4672 | 1.4672 | 2.7439 | 2.7439 |
| (0.355, −0.007, 0.028) | 1.4668 | 1.4668 | 2.7342 | 2.7342 |
| (0.363, 0.024, −0.071) | 1.4655 | 1.4653 | 2.7337 | 2.7337 |
| (0.324, 0.044, 0.057) | 1.4584 | 1.4581 | 2.7076 | 2.7077 |
| (0.379, −0.009, 0.239) | 1.4674 | 1.4674 | 2.7441 | 2.7441 |
| (0.355, −0.007, 0.278) | 1.4669 | 1.4670 | 2.7357 | 2.7357 |
| (0.363, 0.024, 0.179) | 1.4656 | 1.4655 | 2.7306 | 2.7306 |
| (0.324, 0.044, 0.307) | 1.4587 | 1.4584 | 2.7085 | 2.7086 |
| (−0.496, −0.009, −0.011) | 1.4695 | 1.4695 | 2.7642 | 2.7643 |
| (0.48, −0.007, 0.028) | 1.4696 | 1.4696 | 2.7639 | 2.7639 |
| (0.488, 0.024, −0.071) | 1.4671 | 1.4671 | 2.7637 | 2.7638 |
| (0.449, 0.044, 0.057) | 1.4606 | 1.4603 | 2.7557 | 2.7558 |
| (−0.496, −0.009, 0.239) | 1.4696 | 1.4696 | 2.7664 | 2.7664 |
| (0.48, −0.007, 0.278) | 1.4697 | 1.4697 | 2.7662 | 2.7662 |
| (0.488, 0.024, 0.179) | 1.4672 | 1.4671 | 2.7642 | 2.7643 |
| (0.449, 0.044, 0.307) | 1.4608 | 1.4605 | 2.7577 | 2.7577 |
| (−0.496, −0.009, 0.489) | 1.4697 | 1.4697 | 2.7689 | 2.7689 |
| (0.48, −0.007, −0.472) | 1.4698 | 1.4698 | 2.7686 | 2.7687 |
| (0.488, 0.024, 0.429) | 1.4673 | 1.4672 | 2.7675 | 2.7676 |
| (0.449, 0.044, −0.443) | 1.4607 | 1.4605 | 2.7607 | 2.7607 |
| (−0.496, 0.491, 0.239) | 0.9275 | 0.9275 | 2.6002 | 2.6002 |
| (0.48, 0.494, 0.278) | 0.9277 | 0.9276 | 2.5994 | 2.5994 |
| (0.488, −0.476, 0.179) | 0.9292 | 0.9294 | 2.6030 | 2.6030 |
| (0.449, −0.456, 0.307) | 0.9361 | 0.9370 | 2.6118 | 2.6118 |
| (−0.496, 0.491, 0.489) | 0.9279 | 0.9279 | 2.5977 | 2.5977 |
| (0.48, 0.494, −0.472) | 0.9280 | 0.9279 | 2.5976 | 2.5976 |
| (0.488, −0.476, 0.429) | 0.9297 | 0.9299 | 2.5999 | 2.5999 |
| (0.449, −0.456, −0.443) | 0.9362 | 0.9370 | 2.6107 | 2.6107 |

Over all the bands, weighted by how near each level is to its edge, the root mean square miss is 0.2 meV. The series doesn't overshoot the calculated edges.

### Valleys and band edges

A valley is a minimum of a band's distance from the gap. Minima with a barrier of under 15 meV between them count as one valley, which is placed at a point of symmetry if it holds one, and its depth is that of its lowest point. These lie within 0.3 eV of their edge. Copies are those that symmetry makes, less any that are joined in that way, and more copies or bands hold more carriers at the same energy.

| Carriers | k | Depth (eV) | Copies | Bands |
| --- | --- | --- | --- | --- |
| holes | (0.5, 0, 0.5) | 0.000 | 1 | 1 |
| electrons | (0, 0, 0) | 0.000 | 1 | 1 |
| electrons | (0, 0, 0) | 0.157 | 1 | 1 |
| electrons | (0.5, 0.5, 0) | 0.194 | 1 | 1 |

The highest valence band is 0.54 eV wide among the calculated points, and the lowest conduction band 0.18 eV.

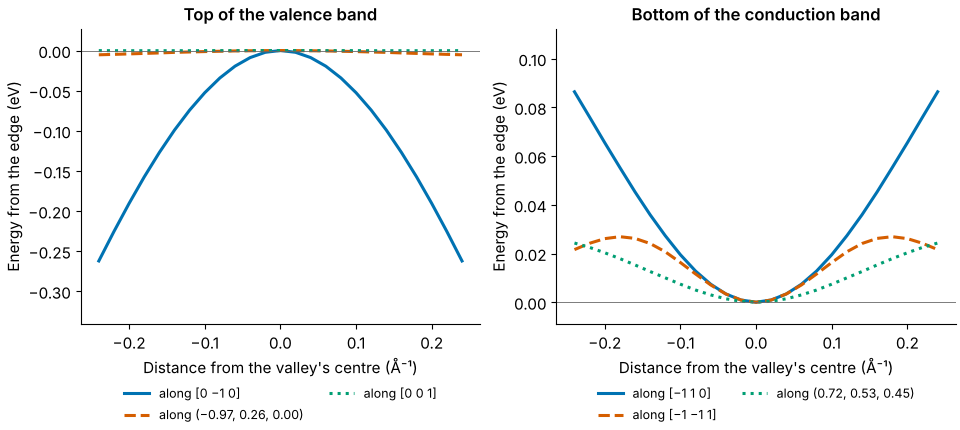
The interpolated bands of LiSn2Pd2Cl9 (S3) near each edge, in r²SCAN, along the three principal axes of that side's conductivity. Thick lines are the band at the edge, and thin ones any of the next three that come into view. The two panels have their own scales.

The band at the holes' edge, in eV from that edge, through k = (0.5, 0, 0.5):

| Distance (Å⁻¹) | Along [0 −1 0] | Along (−0.97, 0.26, 0.00) | Along [0 0 1] |
| --- | --- | --- | --- |
| −0.24 | −0.2623 | −0.0053 | −0.0001 |
| −0.22 | −0.2256 | −0.0048 | −0.0002 |
| −0.20 | −0.1906 | −0.0042 | −0.0002 |
| −0.18 | −0.1576 | −0.0036 | −0.0002 |
| −0.16 | −0.1271 | −0.0030 | −0.0002 |
| −0.14 | −0.0992 | −0.0023 | −0.0002 |
| −0.12 | −0.0743 | −0.0018 | −0.0002 |
| −0.10 | −0.0526 | −0.0013 | −0.0001 |
| −0.08 | −0.0342 | −0.0009 | −0.0001 |
| −0.06 | −0.0195 | −0.0005 | −0.0001 |
| −0.04 | −0.0088 | −0.0003 | 0.0000 |
| −0.02 | −0.0022 | −0.0001 | 0.0000 |
| 0.00 | 0.0000 | 0.0000 | 0.0000 |
| 0.02 | −0.0022 | −0.0001 | 0.0000 |
| 0.04 | −0.0088 | −0.0003 | 0.0000 |
| 0.06 | −0.0195 | −0.0005 | −0.0001 |
| 0.08 | −0.0342 | −0.0009 | −0.0001 |
| 0.10 | −0.0526 | −0.0013 | −0.0001 |
| 0.12 | −0.0743 | −0.0018 | −0.0002 |
| 0.14 | −0.0992 | −0.0023 | −0.0002 |
| 0.16 | −0.1271 | −0.0030 | −0.0002 |
| 0.18 | −0.1576 | −0.0036 | −0.0002 |
| 0.20 | −0.1906 | −0.0042 | −0.0002 |
| 0.22 | −0.2256 | −0.0048 | −0.0002 |
| 0.24 | −0.2623 | −0.0053 | −0.0001 |

Its rise is its mean move away from the gap at ±0.04 Å⁻¹, and a parabola has m/mₑ = 3.81 eV Å² × k² over that rise. These masses are the fitted series' at this one point, and the next section's average over all the warm carriers.

| Along | Rise (meV) | Mass (mₑ) |
| --- | --- | --- |
| [0 −1 0] | 8.80 | 0.69 |
| (−0.97, 0.26, 0.00) | 0.30 | 20 |
| [0 0 1] | 0.00 | flat |

The band at the electrons' edge, in eV from that edge, through k = (0, 0, 0):

| Distance (Å⁻¹) | Along [−1 1 0] | Along [−1 −1 1] | Along (0.72, 0.53, 0.45) |
| --- | --- | --- | --- |
| −0.24 | 0.0864 | 0.0216 | 0.0243 |
| −0.22 | 0.0760 | 0.0242 | 0.0225 |
| −0.20 | 0.0655 | 0.0261 | 0.0203 |
| −0.18 | 0.0553 | 0.0269 | 0.0179 |
| −0.16 | 0.0453 | 0.0262 | 0.0153 |
| −0.14 | 0.0359 | 0.0241 | 0.0126 |
| −0.12 | 0.0273 | 0.0207 | 0.0100 |
| −0.10 | 0.0195 | 0.0163 | 0.0074 |
| −0.08 | 0.0128 | 0.0116 | 0.0050 |
| −0.06 | 0.0074 | 0.0071 | 0.0030 |
| −0.04 | 0.0034 | 0.0034 | 0.0014 |
| −0.02 | 0.0009 | 0.0009 | 0.0004 |
| 0.00 | 0.0000 | 0.0000 | 0.0000 |
| 0.02 | 0.0009 | 0.0009 | 0.0004 |
| 0.04 | 0.0034 | 0.0034 | 0.0014 |
| 0.06 | 0.0074 | 0.0071 | 0.0030 |
| 0.08 | 0.0128 | 0.0116 | 0.0050 |
| 0.10 | 0.0195 | 0.0163 | 0.0074 |
| 0.12 | 0.0273 | 0.0207 | 0.0100 |
| 0.14 | 0.0359 | 0.0241 | 0.0126 |
| 0.16 | 0.0453 | 0.0262 | 0.0153 |
| 0.18 | 0.0553 | 0.0269 | 0.0179 |
| 0.20 | 0.0655 | 0.0261 | 0.0203 |
| 0.22 | 0.0760 | 0.0242 | 0.0225 |
| 0.24 | 0.0864 | 0.0216 | 0.0243 |

Its rises and masses are found in the same way.

| Along | Rise (meV) | Mass (mₑ) |
| --- | --- | --- |
| [−1 1 0] | 3.40 | 1.8 |
| [−1 −1 1] | 3.40 | 1.8 |
| (0.72, 0.53, 0.45) | 1.40 | 4.4 |

### Effective masses

The mass that counts for conduction averages over every valley and band that the carriers occupy. With one time τ between collisions, σ = ne²τ/m, so the calculated σ/τ and n give the tensor 1/m without any knowledge of τ.

For holes at 300 K, BoltzTraP2 returned these densities and conductivities, with σ/τ in 10¹⁶ S/(m s):

| Fermi level into the band (eV) | Holes per cm³ | xx | xy | xz | yy | yz | zz |
| --- | --- | --- | --- | --- | --- | --- | --- |
| −0.260 | 1.21×10¹⁶ | 0.0031 | 0.0114 | −0.0001 | 0.0428 | −0.0002 | 0.0000 |
| −0.240 | 2.63×10¹⁶ | 0.0068 | 0.0247 | −0.0001 | 0.0927 | −0.0005 | 0.0000 |
| −0.220 | 5.69×10¹⁶ | 0.0148 | 0.0536 | −0.0003 | 0.2010 | −0.0011 | 0.0000 |
| −0.200 | 1.23×10¹⁷ | 0.0320 | 0.1162 | −0.0006 | 0.4356 | −0.0023 | 0.0001 |
| −0.180 | 2.67×10¹⁷ | 0.0694 | 0.2517 | −0.0013 | 0.9440 | −0.0049 | 0.0002 |
| −0.160 | 5.79×10¹⁷ | 0.1504 | 0.5453 | −0.0029 | 2.0448 | −0.0107 | 0.0004 |
| −0.140 | 1.25×10¹⁸ | 0.3256 | 1.1803 | −0.0062 | 4.4261 | −0.0231 | 0.0009 |
| −0.120 | 2.71×10¹⁸ | 0.7035 | 2.5504 | −0.0134 | 9.5644 | −0.0500 | 0.0018 |
| −0.100 | 5.83×10¹⁸ | 1.5143 | 5.4912 | −0.0288 | 20.5942 | −0.1076 | 0.0039 |
| −0.080 | 1.25×10¹⁹ | 3.2339 | 11.7326 | −0.0615 | 44.0083 | −0.2300 | 0.0084 |
| −0.060 | 2.62×10¹⁹ | 6.7934 | 24.6725 | −0.1294 | 92.5711 | −0.4839 | 0.0172 |
| −0.040 | 5.36×10¹⁹ | 13.8141 | 50.2720 | −0.2636 | 188.7240 | −0.9867 | 0.0337 |

Between those rows, the 1.0×10¹⁷ holes per cm³ of a net doping of 10¹⁷ have this σ/τ, in the same unit:

```
    0.0260     0.0942    -0.0005
    0.0942     0.3532    -0.0018
   -0.0005    -0.0018     0.0001
```

Dividing by ne²/mₑ = 0.2818, also in that unit, gives 1/m in 1/mₑ:

```
    0.092     0.334    -0.002
    0.334     1.253    -0.007
   -0.002    -0.007     0.000
```

Its principal masses are 0.74 along [0 1 0], over 30 along (0.97, −0.26, 0.00) and over 30 along [0 0 1]. The conductivity mass of grains side by side is their harmonic mean, 2.23 mₑ. The Fermi level lies 0.205 eV from the edge, inside the gap, where one parabolic band of free electrons would hold 8.88×10¹⁵ per cm³. The density-of-states mass is therefore (1.00×10¹⁷/8.88×10¹⁵)^(2/3) = 5.02 mₑ.

With four different tenths of the k-points left out of the fit, though never the two at the edges, the conductivity mass is 2.230, 2.230, 2.232 and 2.231. Its largest change, 0.0026 mₑ, is taken as the error from the sampling.

For electrons at 300 K, BoltzTraP2 returned these densities and conductivities, with σ/τ in 10¹⁶ S/(m s):

| Fermi level into the band (eV) | Electrons per cm³ | xx | xy | xz | yy | yz | zz |
| --- | --- | --- | --- | --- | --- | --- | --- |
| −0.270 | 1.03×10¹⁶ | 0.0049 | −0.0056 | −0.0003 | 0.0083 | 0.0000 | 0.0012 |
| −0.250 | 2.24×10¹⁶ | 0.0107 | −0.0120 | −0.0006 | 0.0181 | −0.0001 | 0.0025 |
| −0.230 | 4.85×10¹⁶ | 0.0231 | −0.0261 | −0.0012 | 0.0392 | −0.0002 | 0.0054 |
| −0.210 | 1.05×10¹⁷ | 0.0501 | −0.0566 | −0.0026 | 0.0849 | −0.0004 | 0.0118 |
| −0.190 | 2.28×10¹⁷ | 0.1085 | −0.1226 | −0.0057 | 0.1840 | −0.0008 | 0.0255 |
| −0.170 | 4.93×10¹⁷ | 0.2351 | −0.2657 | −0.0124 | 0.3986 | −0.0018 | 0.0552 |
| −0.150 | 1.07×10¹⁸ | 0.5093 | −0.5757 | −0.0269 | 0.8635 | −0.0039 | 0.1195 |
| −0.130 | 2.31×10¹⁸ | 1.1023 | −1.2460 | −0.0581 | 1.8690 | −0.0085 | 0.2583 |
| −0.110 | 5.00×10¹⁸ | 2.3814 | −2.6924 | −0.1252 | 4.0383 | −0.0183 | 0.5565 |
| −0.090 | 1.08×10¹⁹ | 5.1246 | −5.7967 | −0.2677 | 8.6935 | −0.0394 | 1.1911 |
| −0.070 | 2.31×10¹⁹ | 10.9373 | −12.3846 | −0.5638 | 18.5685 | −0.0843 | 2.5132 |
| −0.050 | 4.87×10¹⁹ | 22.9483 | −26.0384 | −1.1508 | 39.0185 | −0.1773 | 5.1493 |

Between those rows, the 1.0×10¹⁷ electrons per cm³ of a net doping of 10¹⁷ have this σ/τ, in the same unit:

```
    0.047667    -0.053869    -0.002519
   -0.053869     0.080808    -0.000366
   -0.002519    -0.000366     0.011191
```

Dividing by ne²/mₑ = 0.2818, also in that unit, gives 1/m in 1/mₑ:

```
    0.16916    -0.19117    -0.00894
   -0.19117     0.28676    -0.00130
   -0.00894    -0.00130     0.03971
```

Its principal masses are 2.3 along [−1 1 0], 23 along [−1 −1 1] and over 30 along (0.72, 0.53, 0.45). The conductivity mass of grains side by side is their harmonic mean, 6.05 mₑ. The Fermi level lies 0.211 eV from the edge, inside the gap, where one parabolic band of free electrons would hold 7.08×10¹⁵ per cm³. The density-of-states mass is therefore (1.00×10¹⁷/7.08×10¹⁵)^(2/3) = 5.84 mₑ.

With four different tenths of the k-points left out of the fit, though never the two at the edges, the conductivity mass is 6.056, 6.062, 6.103 and 6.074. Its largest change, 0.050 mₑ, is taken as the error from the sampling. BoltzTraP2's four fits and sums, for both carriers, took 20 s on 4 CPUs (AMD EPYC).

Hotter carriers reach further from the edge, where a band is no longer a parabola and other valleys begin:

| Carriers | T (K) | Lightest | Middle | Heaviest | Conductivity mass | Density-of-states mass |
| --- | --- | --- | --- | --- | --- | --- |
| holes | 300 | 0.745 | over 30 | over 30 | 2.23 | 5.02 |
| holes | 600 | 0.787 | over 30 | over 30 | 2.36 | 3.42 |
| holes | 900 | 0.839 | over 30 | over 30 | 2.52 | 2.71 |
| electrons | 300 | 2.34 | 22.9 | over 30 | 6.05 | 5.84 |
| electrons | 600 | 3.52 | over 30 | over 30 | 9.35 | 5.11 |
| electrons | 900 | 5.09 | over 30 | over 30 | 13.6 | 4.70 |

### The undoped crystal

A band holds carriers as N = 2(m kT/2πħ²)^(3/2) levels at its edge would, with m the density-of-states mass above. Heat then excites nᵢ = √(N_c N_v) exp(−E_g/2kT) of each kind. The gap is 1.115 + 2.055 = 3.170 eV, with the correction from the dielectric-dependent hybrid of r²SCAN, and is kept at its value for atoms at rest. Hybrids differ in how much exact exchange they mix in, and so in the gap. In the calculation of this polymorph's optics, HSE06 widens it by 2.141 − 1.112 = 1.029 eV. That would multiply nᵢ at 300 K by exp((2.055 − 1.029) eV/2kT), which is about 4.1×10⁸, and shows how uncertain nᵢ is.

| T (K) | N_c (per cm³) | N_v (per cm³) | E_g/2kT | nᵢ (per cm³) | Fermi level above the valence top (eV) |
| --- | --- | --- | --- | --- | --- |
| 300 | 3.54×10²⁰ | 2.82×10²⁰ | 61.30 | 7.51×10⁻⁷ | 1.582 |
| 600 | 8.20×10²⁰ | 4.48×10²⁰ | 30.65 | 2.95×10⁷ | 1.569 |
| 900 | 1.33×10²¹ | 5.82×10²⁰ | 20.43 | 1.17×10¹² | 1.553 |

### Limits

A mass's error bar is its largest change when a tenth of the k-points is left out of the fit. That covers the sampling alone, and not the functional or the model. Along (0.97, −0.26, 0.00) and [0 0 1] the holes' mass is over 3, so their motion that way would be by hopping, and band transport's values along it aren't to be believed. Spin–orbit coupling is left out of S3, though heavy elements make up much of a band edge in the run that relaxed the cell, so that side's mass is uncertain. No Boltzmann mobility is given for holes. It would need the static permittivity and the elastic constants of this cell from DFT. No Boltzmann mobility is given for electrons. The electrons' conductivity mass is over 3 electron masses, so they would go only about an atomic spacing between collisions, and band transport doesn't describe them. Whether the crystal can be doped is a question for its defects.

## Thermoelectric transport in LiSn2Pd2Cl9 (S3)

The bands are VASP's, in r²SCAN, with a Hubbard U where the polymorph has one.

The values are those of state S3, which stands for the polymorph. The bands, and any rates of scattering, are those of the calculation of the carriers.

### From the bands alone

The Seebeck coefficient S is the mean entropy that a carrier takes with it, over its charge. It depends on how the time between collisions changes with energy, and not on its size, so with few carriers, all of one kind, the bands nearly settle it. Rigid bands are filled to each doping. Two simple models show how much it hangs on the scattering: one time for all carriers, and a rate in proportion to the density of states, as sound waves give. σ/τ is the conductivity for each second of that one time. A mean S is tr(σS)/tr σ, in which each direction counts by its conductivity, so off-diagonal terms can put it outside the three entries shown. The second model's rate can turn the sign of S, which is that model's doing and no prediction. Where heat excites about as many carriers as the doping gives, electrons and holes cancel in S, which then hangs on the gap and on the ratio of their times.

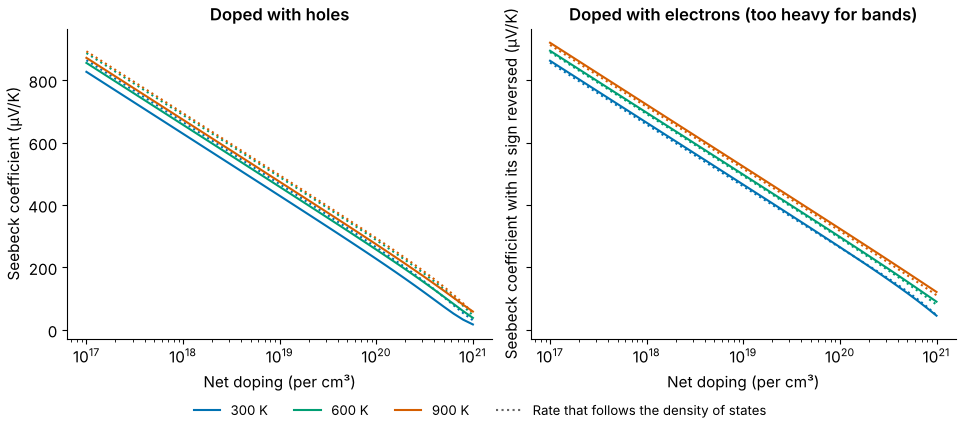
The Seebeck coefficient of LiSn2Pd2Cl9 (S3) from its bands alone, for grains side by side. Solid lines give every carrier the same time between collisions, and dotted ones a rate of scattering in proportion to the density of states. Where the carriers are too heavy for bands, the values are only formal.

With holes, BoltzTraP2's sums give the following, with S in μV/K:

| T (K) | Net doping per cm³ | Fermi level into the band (eV) | S xx | S yy | S zz | Mean S | Mean S in the second model | σ/τ (S/(m s)) |
| --- | --- | --- | --- | --- | --- | --- | --- | --- |
| 300 | 10¹⁷ | −0.205 | +731 | +852 | +751 | +827 | +864 | 1.26×10¹⁵ |
| 300 | 3×10¹⁷ | −0.177 | +637 | +758 | +656 | +732 | +770 | 3.79×10¹⁵ |
| 300 | 10¹⁸ | −0.146 | +533 | +654 | +552 | +629 | +666 | 1.26×10¹⁶ |
| 300 | 3×10¹⁸ | −0.117 | +438 | +559 | +457 | +534 | +571 | 3.79×10¹⁶ |
| 300 | 10¹⁹ | −0.086 | +334 | +455 | +353 | +430 | +467 | 1.26×10¹⁷ |
| 300 | 3×10¹⁹ | −0.056 | +238 | +360 | +256 | +334 | +372 | 3.79×10¹⁷ |
| 300 | 10²⁰ | −0.021 | +130 | +253 | +144 | +228 | +265 | 1.26×10¹⁸ |
| 300 | 3×10²⁰ | +0.022 | +29 | +149 | +27 | +125 | +160 | 3.70×10¹⁸ |
| 300 | 10²¹ | +0.164 | −54 | +17 | −44 | +17 | +31 | 1.06×10¹⁹ |
| 600 | 10¹⁷ | −0.435 | +772 | +876 | +777 | +856 | +887 | 1.20×10¹⁵ |
| 600 | 3×10¹⁷ | −0.378 | +677 | +782 | +683 | +761 | +792 | 3.59×10¹⁵ |
| 600 | 10¹⁸ | −0.316 | +573 | +678 | +579 | +657 | +689 | 1.20×10¹⁶ |
| 600 | 3×10¹⁸ | −0.259 | +479 | +583 | +484 | +562 | +594 | 3.59×10¹⁶ |
| 600 | 10¹⁹ | −0.196 | +375 | +479 | +380 | +458 | +490 | 1.19×10¹⁷ |
| 600 | 3×10¹⁹ | −0.138 | +279 | +384 | +284 | +363 | +394 | 3.58×10¹⁷ |
| 600 | 10²⁰ | −0.070 | +173 | +278 | +176 | +257 | +288 | 1.19×10¹⁸ |
| 600 | 3×10²⁰ | +0.005 | +74 | +175 | +71 | +156 | +185 | 3.48×10¹⁸ |
| 600 | 10²¹ | +0.169 | +69 | +41 | +134 | +38 | +46 | 1.00×10¹⁹ |
| 900 | 10¹⁷ | −0.672 | +829 | +888 | +861 | +872 | +893 | 1.12×10¹⁵ |
| 900 | 3×10¹⁷ | −0.587 | +735 | +793 | +767 | +777 | +798 | 3.36×10¹⁵ |
| 900 | 10¹⁸ | −0.494 | +631 | +689 | +663 | +673 | +694 | 1.12×10¹⁶ |
| 900 | 3×10¹⁸ | −0.408 | +536 | +595 | +569 | +579 | +600 | 3.36×10¹⁶ |
| 900 | 10¹⁹ | −0.314 | +433 | +491 | +465 | +475 | +496 | 1.12×10¹⁷ |
| 900 | 3×10¹⁹ | −0.227 | +339 | +396 | +373 | +380 | +400 | 3.35×10¹⁷ |
| 900 | 10²⁰ | −0.128 | +238 | +290 | +276 | +274 | +294 | 1.11×10¹⁸ |
| 900 | 3×10²⁰ | −0.023 | +158 | +188 | +215 | +174 | +191 | 3.24×10¹⁸ |
| 900 | 10²¹ | +0.163 | +202 | +64 | +336 | +59 | +55 | 9.15×10¹⁸ |

With four different tenths of the k-points left out of the fit, the mean S at 300 K and 10¹⁹ holes per cm³ is +429.9, +429.8, +429.9 and +429.8.

With electrons, which are too heavy for band transport, so that these are formal values, BoltzTraP2's sums give the following, with S in μV/K:

| T (K) | Net doping per cm³ | Fermi level into the band (eV) | S xx | S yy | S zz | Mean S | Mean S in the second model | σ/τ (S/(m s)) |
| --- | --- | --- | --- | --- | --- | --- | --- | --- |
| 300 | 10¹⁷ | −0.211 | −861 | −865 | −805 | −862 | −857 | 4.66×10¹⁴ |
| 300 | 3×10¹⁷ | −0.183 | −766 | −770 | −711 | −768 | −762 | 1.40×10¹⁵ |
| 300 | 10¹⁸ | −0.152 | −662 | −666 | −607 | −664 | −658 | 4.65×10¹⁵ |
| 300 | 3×10¹⁸ | −0.123 | −567 | −571 | −512 | −569 | −564 | 1.40×10¹⁶ |
| 300 | 10¹⁹ | −0.092 | −464 | −468 | −409 | −465 | −460 | 4.64×10¹⁶ |
| 300 | 3×10¹⁹ | −0.063 | −369 | −372 | −314 | −370 | −366 | 1.38×10¹⁷ |
| 300 | 10²⁰ | −0.030 | −266 | −267 | −209 | −265 | −264 | 4.53×10¹⁷ |
| 300 | 3×10²⁰ | +0.004 | −173 | −168 | −111 | −166 | −170 | 1.28×10¹⁸ |
| 300 | 10²¹ | +0.061 | −72 | −51 | −9 | −46 | −47 | 3.24×10¹⁸ |
| 600 | 10¹⁷ | −0.466 | −908 | −900 | −860 | −895 | −890 | 3.01×10¹⁴ |
| 600 | 3×10¹⁷ | −0.409 | −813 | −806 | −765 | −800 | −796 | 9.04×10¹⁴ |
| 600 | 10¹⁸ | −0.347 | −709 | −702 | −661 | −696 | −692 | 3.01×10¹⁵ |
| 600 | 3×10¹⁸ | −0.290 | −615 | −607 | −567 | −601 | −597 | 9.04×10¹⁵ |
| 600 | 10¹⁹ | −0.228 | −511 | −503 | −463 | −498 | −493 | 3.01×10¹⁶ |
| 600 | 3×10¹⁹ | −0.170 | −416 | −408 | −368 | −403 | −398 | 8.97×10¹⁶ |
| 600 | 10²⁰ | −0.106 | −312 | −304 | −264 | −298 | −294 | 2.93×10¹⁷ |
| 600 | 3×10²⁰ | −0.044 | −216 | −207 | −168 | −201 | −196 | 8.26×10¹⁷ |
| 600 | 10²¹ | +0.040 | −109 | −99 | −66 | −90 | −81 | 2.15×10¹⁸ |
| 900 | 10¹⁷ | −0.736 | −931 | −929 | −894 | −920 | −913 | 2.08×10¹⁴ |
| 900 | 3×10¹⁷ | −0.651 | −836 | −834 | −800 | −826 | −819 | 6.23×10¹⁴ |
| 900 | 10¹⁸ | −0.558 | −732 | −730 | −696 | −722 | −715 | 2.08×10¹⁵ |
| 900 | 3×10¹⁸ | −0.473 | −638 | −635 | −601 | −627 | −620 | 6.23×10¹⁵ |
| 900 | 10¹⁹ | −0.379 | −534 | −532 | −497 | −523 | −516 | 2.07×10¹⁶ |
| 900 | 3×10¹⁹ | −0.293 | −439 | −437 | −403 | −429 | −421 | 6.18×10¹⁶ |
| 900 | 10²⁰ | −0.198 | −335 | −333 | −299 | −324 | −317 | 2.02×10¹⁷ |
| 900 | 3×10²⁰ | −0.108 | −239 | −237 | −203 | −228 | −220 | 5.75×10¹⁷ |
| 900 | 10²¹ | +0.004 | −131 | −132 | −99 | −122 | −111 | 1.57×10¹⁸ |

With four different tenths of the k-points left out of the fit, the mean S at 300 K and 10¹⁹ electrons per cm³ is −465.4, −465.6, −466.1 and −465.7.

### Limits

The error bar on a Seebeck coefficient from the bands alone is its largest change when a tenth of the k-points is left out of the fit. That covers the sampling alone, and not the functional or the model. Along (0.97, −0.26, 0.00) and [0 0 1] the holes' mass is over 3, so their motion that way would be by hopping, and band transport's values along it aren't to be believed. Spin–orbit coupling is left out of S3, though heavy elements make up much of a band edge in the run that relaxed the cell, so that side's mass is uncertain. No power factor is given for holes. It would need the static permittivity and the elastic constants of this cell from DFT. No power factor is given for electrons. The electrons' conductivity mass is over 3 electron masses, so they would go only about an atomic spacing between collisions, and band transport doesn't describe them. The electrons are so heavy that they may hop, and the Seebeck coefficient of a band then doesn't apply. The bands are taken as rigid, and as they are at 0 K. Whether the crystal can be doped so far, or survives these temperatures, isn't decided here.
